# Simulated properties of NaCr3Cl8O, polymorph S22

The nominal charges in NaCr3Cl8O are Na +1, Cr +3, Cl -1 and O -2. A structure search gave the polymorphs and their orderings their names. “The learned potential” is the interatomic potential of that search. Our DFT code, like VASP, is a plane-wave DFT code. r²SCAN+EpsX is a hybrid whose share of exact exchange is set by the crystal's calculated ε∞. These logs supplement a report on the compound, whose other calculations supply the inputs that aren't derived here.

S22, an ordered state, as relaxed in r²SCAN+rVV10 with no U, in fractional coordinates:
P1; a 5.857, b 5.934, c 15.648, α 93.2, β 98.7, γ 93.7
Na 0.067 0.734 0.614
Na 0.755 0.730 0.949
Cr 0.971 0.138 0.240
Cr 0.643 0.150 0.564
Cr 0.049 0.152 0.464
Cr 0.727 0.143 0.795
Cr 0.422 0.130 0.125
Cr 0.324 0.136 0.896
Cl 0.535 0.356 0.017
Cl 0.365 0.918 0.464
Cl 0.759 0.410 0.468
Cl 0.306 0.371 0.573
Cl 0.184 0.370 0.350
Cl 0.843 0.922 0.344
Cl 0.858 0.369 0.685
Cl 0.536 0.913 0.674
Cl 0.046 0.907 0.795
Cl 0.437 0.400 0.802
Cl 0.654 0.363 0.233
Cl 0.277 0.909 0.226
Cl 0.984 0.355 0.907
Cl 0.229 0.891 0.005
Cl 0.735 0.900 0.127
Cl 0.113 0.352 0.134
O 0.576 0.987 0.872
O 0.895 0.000 0.541
Na has 5 Cl/O at 2.20–2.99 Å; Cr has 6 Cl/O at 1.84–2.46 Å.
By those neighbours, no two Na share an anion; the Cr polyhedra share edges with one another and form sheets. All the bonds between cations and anions together form a three-dimensional network.

A calculation below may use another cell or other axes, or relax the structure again.

## Magnetism of NaCr3Cl8O, polymorph S22

These runs look for the magnetic ground state. They fix a Hubbard U, try several fillings of the open shells, and go on to compare spin orders where there are any to compare.

Starting structure, polymorph S22, as r²SCAN+rVV10 relaxed it
atoms  volume (Å³ an atom)
26     20.591

Our DFT code, linear response in r²SCAN+U, polymorph S22, in a first state, with U in = Cr 4.0 eV, cell repeated 2×1×1
Crystal: 52 atoms, lattice volume = 1070.722 Å³
Cr (atom 20 and its equivalents): n₀ = 4.3919, χ₀ = -0.2900 eV⁻¹, χ = -0.1428 eV⁻¹, U = 3.555 eV
Cr (atom 21 and its equivalents): n₀ = 4.3333, χ₀ = -0.2753 eV⁻¹, χ = -0.1397 eV⁻¹, U = 3.525 eV
Cr (atom 22 and its equivalents): n₀ = 4.3396, χ₀ = -0.2745 eV⁻¹, χ = -0.1395 eV⁻¹, U = 3.526 eV
Cr (atom 23 and its equivalents): n₀ = 4.3351, χ₀ = -0.2742 eV⁻¹, χ = -0.1395 eV⁻¹, U = 3.522 eV
Cr (atom 24 and its equivalents): n₀ = 4.3874, χ₀ = -0.2891 eV⁻¹, χ = -0.1426 eV⁻¹, U = 3.552 eV
Cr (atom 25 and its equivalents): n₀ = 4.3377, χ₀ = -0.2751 eV⁻¹, χ = -0.1396 eV⁻¹, U = 3.527 eV

Our DFT code, linear response in r²SCAN+U, polymorph S22, in the lowest state of the search below, with U in = Cr 3.53 eV, cell repeated 2×1×1
Crystal: 52 atoms, lattice volume = 1070.722 Å³
Cr (atom 20 and its equivalents): n₀ = 4.4047, χ₀ = -0.2944 eV⁻¹, χ = -0.1442 eV⁻¹, U = 3.540 eV
Cr (atom 21 and its equivalents): n₀ = 4.3476, χ₀ = -0.2799 eV⁻¹, χ = -0.1410 eV⁻¹, U = 3.516 eV
Cr (atom 22 and its equivalents): n₀ = 4.3537, χ₀ = -0.2791 eV⁻¹, χ = -0.1408 eV⁻¹, U = 3.517 eV
Cr (atom 23 and its equivalents): n₀ = 4.3492, χ₀ = -0.2787 eV⁻¹, χ = -0.1408 eV⁻¹, U = 3.513 eV
Cr (atom 24 and its equivalents): n₀ = 4.4001, χ₀ = -0.2934 eV⁻¹, χ = -0.1440 eV⁻¹, U = 3.537 eV
Cr (atom 25 and its equivalents): n₀ = 4.3520, χ₀ = -0.2798 eV⁻¹, χ = -0.1410 eV⁻¹, U = 3.517 eV

U by element, polymorph S22. The U used comes from the state before the last search, as the mean over that element's sites, and the last column is how far it moves when recalculated in that search's lowest state
element  U used (eV)  from             change (eV)
Cr       3.53         linear response  -0.01

Occupation-matrix control in r²SCAN+U, polymorph S22, Cr with 3 electrons: 12 of 12 starts converged, and the lowest 10 end within 1 meV an ion of each other
above lowest (eV an ion)  gap (eV)  moments (μB)
0.0000                    1.22      Cr |m| 2.38 to 2.82

Our DFT code, U-ramping in r²SCAN+U, polymorph S22 (some columns)
ramp step   1: up U = 0.0000 eV  F+E_penalty+E_count = -41784.73376962 eV  (n_scf = 22, accepted)
ramp step   2: up U = 0.2500 eV  F+E_penalty+E_count = -41783.86660032 eV  (n_scf = 12, accepted)
ramp step   3: up U = 0.5000 eV  F+E_penalty+E_count = -41783.00504886 eV  (n_scf = 12, accepted)
ramp step   4: up U = 1.0000 eV  F+E_penalty+E_count = -41781.29850236 eV  (n_scf = 12, accepted)
ramp step   5: up U = 1.5000 eV  F+E_penalty+E_count = -41779.61363395 eV  (n_scf = 12, accepted)
ramp step   6: up U = 2.2500 eV  F+E_penalty+E_count = -41777.12619307 eV  (n_scf = 14, accepted)
ramp step   7: up U = 3.0000 eV  F+E_penalty+E_count = -41774.68584027 eV  (n_scf = 15, accepted)
ramp step   8: up U = 3.5300 eV  F+E_penalty+E_count = -41772.98942229 eV  (n_scf = 14, accepted)

The routes to the ground state at that U, polymorph S22. Each is named for its start, which the run is free to leave. The fillings tried have the nominal charge's count of electrons, or one within an electron of it. Where none of them beat the state that the search began with, an element's lowest filling is that state's
route                          E (eV)        gap (eV)  moments (μB)
lowest of all                  -41772.98942  1.221     Cr +2.80,+2.39,+2.40,+2.41,+2.82,+2.39
each element's lowest filling  -41772.98942  1.223     Cr +2.80,+2.39,+2.40,+2.41,+2.81,+2.38
Our code's search              -41772.98942  1.221     Cr +2.80,+2.39,+2.40,+2.41,+2.82,+2.39
U-ramping                      -41772.98942  1.221     Cr +2.80,+2.39,+2.40,+2.41,+2.82,+2.39

Unlike fillings after relaxation of the cell and atoms in r²SCAN+U+D4, polymorph S22. The spin orders are calculated on filling 1
state      atoms  volume (Å³ an atom)  space group  E (eV)        gap (eV)  moments (μB)
filling 1  26     21.216               P1           -41775.4358   1.167     Cr +2.83,+2.42,+2.44,+2.44,+2.85,+2.42
filling 2  26     21.082               P1           -41770.62046  1.627     Cr +0.95,+2.43,+0.82,+0.82,+0.96,+2.43

The same in HSE06+D4, polymorph S22
state      E (eV)        gap (eV)  moments (μB)
filling 1  -41689.38509  2.362     Cr +2.75,+2.37,+2.38,+2.39,+2.77,+2.37
filling 2  -41685.21267  2.508     Cr +0.91,+2.38,+0.80,+0.80,+0.93,+2.38

The primitive cell to which the supercells and wavevectors below refer, and its spins, polymorph S22
a =   5.9102  -0.0209   0.0070  (Å; length 5.910)
b =  -0.3579   5.9833  -0.0070  (Å; length 5.994)
c =  -2.3965  -0.9813  15.6002  (Å; length 15.814)
element  fractional position   moment (μB)
Cr       0.9714 0.1376 0.2398  +2.83
Cr       0.6426 0.1495 0.5639  +2.42
Cr       0.0490 0.1516 0.4643  +2.44
Cr       0.7273 0.1440 0.7952  +2.44
Cr       0.4220 0.1301 0.1250  +2.85
Cr       0.3240 0.1368 0.8960  +2.42

Collinear spin orders in r²SCAN+U, polymorph S22: the lowest 14 of 37, each against parallel spins in its own supercell (rows of the matrix on the primitive cell)
supercell    spins         above parallel (meV a primitive cell)  gap (eV)
100/020/001  uuuuuudddddd  1.568                                  1.15
100/010/001  uuudud        20.827                                 1.16
100/020/001  uuududdddudu  22.053                                 1.18
100/010/001  udddud        26.361                                 1.15
101/011/002  uudududdudud  34.986                                 1.20
200/010/001  uuduuudduddd  35.666                                 1.20
100/010/001  uuuddd        36.280                                 1.15
100/010/001  uddddd        40.140                                 1.14
100/020/001  udddddduuuuu  40.847                                 1.16
101/011/002  udududdududu  50.270                                 1.20
100/010/001  uuduuu        53.237                                 1.54
101/011/002  uudddddduuuu  53.740                                 1.21
200/010/001  uudduddduudu  54.667                                 1.21
100/010/001  uddduu        55.353                                 1.15

The order that is called the lowest from here on, polymorph S22
uuuuuu in 100/010/001

Heisenberg fit, E = −Σ J s·s′ over pairs of unit spins within 7.0 Å, polymorph S22: 37 orders, rms energy 79.120 meV, rms miss of an order that is left out 1.269 meV
pair   distance (Å)  pairs a cell  J (meV)  error (meV)
Cr–Cr  3.06–3.06     2             15.130   0.080
Cr–Cr  3.44–3.47     2             6.291    0.080
Cr–Cr  3.51–3.51     1             6.198    0.133
Cr–Cr  3.58–3.62     3             4.512    0.062
Cr–Cr  3.65–3.65     1             3.982    0.144
Cr–Cr  5.75–5.77     2             0.773    0.096
Cr–Cr  5.83–5.84     2             0.166    0.080
Cr–Cr  5.91–5.91     6             0.320    0.025
Cr–Cr  5.99–6.04     8             0.038    0.022
Cr–Cr  6.10–6.14     5             0.231    0.043
Cr–Cr  6.16–6.16     1             0.202    0.126
Cr–Cr  6.68–6.73     5             0.073    0.054
Cr–Cr  6.74–6.78     5             0.015    0.062
Cr–Cr  6.80–6.82     3             -0.057   0.064
Cr–Cr  6.86–6.89     3             -0.022   0.096
Cr–Cr  6.94–6.97     4             -0.098   0.074

Classical Monte Carlo on the fitted couplings, without anisotropy, polymorph S22. The order parameter m is the root of the spins' share in their strongest wavevector, and the other columns are the largest cell's. χ is from the net moment's mean square with nothing subtracted, so in a cell with a net moment it grows with the cell
T (K)  m, 432 spins  m, 1536 spins  m, 3456 spins  C (k_B a spin)  χ (μB/T a spin)  net moment / saturation  wavevector
7.11   0.875         0.923          0.912          0.99            596              0.912                    0 0 0
9.44   0.872         0.894          0.889          1.00            427              0.889                    0 0 0
11.7   0.823         0.854          0.847          0.88            313              0.846                    0 0 0
15.5   0.750         0.794          0.788          1.15            204              0.788                    0 0 0
20     0.703         0.695          0.728          1.21            135              0.728                    0 0 0
25.4   0.604         0.665          0.630          1.22            79.6             0.629                    0 0 0
33.7   0.507         0.451          0.410          1.65            24.7             0.400                    0 0 0
44.8   0.377         0.234          0.165          1.49            1.39             0.105                    0 0.083 0
55.4   0.277         0.164          0.114          1.01            0.313            0.054                    0 0.083 0
73.5   0.238         0.138          0.096          0.56            0.0967           0.034                    0 0.083 0
90.8   0.223         0.129          0.088          0.50            0.056            0.029                    0.083 0.917 0

Peaks in that Monte Carlo, polymorph S22
spins  peak of m's variance (K)  maximum of smoothed C (K)  its height (k_B a spin)
432    23.54                     41.7                       1.57
1536   29.41                     38.9                       1.48
3456   23.23                     41.7                       1.50
peak of m's variance for 8 sets of couplings drawn from the fit's errors, each cooled through half as many temperatures, 432 spins (K): 18.29, 28.99, 36.75, 18.68, 17.71, 36.8, 28.94, 24.19
their standard deviation (K): 7.88
m at the lowest temperature (2 K), from the smallest cell to the largest: 0.969, 0.975, 0.976
the largest cell's strongest wavevector at the 38 temperatures below the peak: 0 0 0 at 38
its highest m there: 0.976

The lowest order after its own relaxation in r²SCAN+U+D4, polymorph S22
state         atoms  volume (Å³ an atom)  space group  E (eV)       gap (eV)  moments (μB)
lowest order  26     21.216               P1           -41775.4358  1.167     Cr +2.83,+2.42,+2.44,+2.44,+2.85,+2.42



Our DFT code, the lowest of the runs with spin–orbit coupling, polymorph S22. Fully relativistic potentials give this energy a zero of its own.
r²SCAN+U gives a shell that isn't half full too little orbital moment, in an f shell by several times, so its orbital and total moments here are unreliable
Magnetization: |M| = 17.9952 μB,  M = (-3.2032, +16.8061, -5.5789) μB
E sigma→0 (E₀):  -41761.252383 eV
--- Hubbard shell moments (per corrected site; Tr N in electrons; μ in μ_B) ---
  shell 0 (Cr): Tr N=4.3826  μ_S=(-0.5533, +2.9027, -0.9635)  μ_L=(+0.0028, -0.0170, +0.0060)  μ=(-0.5505, +2.8857, -0.9574)
  shell 1 (Cr): Tr N=4.3270  μ_S=(-0.5357, +2.8114, -0.9333)  μ_L=(+0.0049, -0.0225, +0.0079)  μ=(-0.5307, +2.7889, -0.9254)
  shell 2 (Cr): Tr N=4.3336  μ_S=(-0.5374, +2.8185, -0.9355)  μ_L=(+0.0047, -0.0221, +0.0082)  μ=(-0.5327, +2.7964, -0.9273)
  shell 3 (Cr): Tr N=4.3293  μ_S=(-0.5370, +2.8165, -0.9348)  μ_L=(+0.0041, -0.0220, +0.0082)  μ=(-0.5330, +2.7944, -0.9266)
  shell 4 (Cr): Tr N=4.3781  μ_S=(-0.5533, +2.9027, -0.9635)  μ_L=(+0.0034, -0.0170, +0.0059)  μ=(-0.5499, +2.8857, -0.9577)
  (the other shells' lines are left out)

Our DFT code, high-frequency dielectric tensor by linear response in HSE06, polymorph S22, and the hybrid's share of exact exchange
  3.734    0.046   -0.038
  0.046    2.924    0.012
 -0.038    0.012    3.749
3 / trace = 3 / 10.407 = 0.288
Our DFT code warned that the k-mesh looks too coarse for this response.

On the structure relaxed in r2SCAN+EpsX+D4, polymorph S22 (26 atoms, P1, 20.674 Å³ an atom). The gaps are between the points of a coarse k-mesh, and so are upper limits
method and order              E (eV)        gap (eV)  net moment (μB)  moments (μB)
r2SCAN+EpsX+D4, lowest order  -41774.13767  4.219     18.0             Cr +2.74,+2.35,+2.37,+2.37,+2.75,+2.35
HSE06+D4, lowest order        -41689.53376  2.468     18.0             Cr +2.71,+2.33,+2.34,+2.34,+2.73,+2.32

The lowest order's own cell after that relaxation, and its moments over 0.3 μB, polymorph S22
a =   5.8498  -0.0168   0.0054  (Å; length 5.850)
b =  -0.3503   5.9546  -0.0029  (Å; length 5.965)
c =  -2.3767  -0.9679  15.4319  (Å; length 15.644)
element  fractional position   moment (μB)
Cr       0.9716 0.1382 0.2401  +2.73
Cr       0.6437 0.1480 0.5637  +2.35
Cr       0.0488 0.1498 0.4645  +2.37
Cr       0.7268 0.1432 0.7954  +2.37
Cr       0.4219 0.1312 0.1253  +2.75
Cr       0.3248 0.1366 0.8960  +2.35

### Limits

An order is the lowest only among the collinear ones that were tried, and on the one state of the open shells that they started from. Any temperature is for classical spins with fitted couplings. For an open f shell that isn't half filled, those leave out the shell's large anisotropy, and the temperature is no prediction.

## Thermal expansion and heat capacity of polymorph S22

The phonons here are calculated in the learned interatomic potential that was used for the structure search.

A harmonic crystal doesn't expand. A real one does because its frequencies change with strain, so that straining it can lower the phonons' free energy at the cost of some elastic energy. Two routes are taken. The first expands to first order about the static structure, which gives every direction. The second finds the least of the free energy over several volumes, which also gives the bulk modulus against temperature, but it keeps the static shape of the cell at each volume. Neither includes the change of frequency that the phonons' own amplitudes bring.

### Polymorph S22

The structure (P1, 26 atoms) was taken from DFT and relaxed again in the learned potential, since phonons need a structure at rest in the forces that are used. Its volume went from 20.591 to 20.573 Å³ per atom, a change of −0.1%, and the furthest that an atom moved within the cell was 0.030 Å. The conventional cell is then a = 5.847, b = 5.944 and c = 15.631 Å, with α = 93.1°, β = 98.8° and γ = 93.3°.

The force constants come from moving each of the 26 atoms of the primitive cell by ±0.02 Å along three axes, in a supercell of 260 atoms whose shortest repeat is 18.4 Å. On a mesh of 12×12×4 wave vectors, which avoids Γ, the frequencies reach 19.70 THz and average 6.91 THz. The lowest is 0.12 THz, so none is imaginary.

The mesh's modes are spread as follows, per atom of the crystal. Each mode is divided among the elements by their shares of its kinetic energy.

| Frequency (THz) | All | O | Na | Cl | Cr |
| --- | --- | --- | --- | --- | --- |
| 0.00 to 0.66 | 0.0075 | 0.0002 | 0.0004 | 0.0045 | 0.0024 |
| 0.66 to 1.31 | 0.0453 | 0.0013 | 0.0023 | 0.0276 | 0.0140 |
| 1.31 to 1.97 | 0.1279 | 0.0035 | 0.0082 | 0.0813 | 0.0349 |
| 1.97 to 2.63 | 0.1242 | 0.0026 | 0.0200 | 0.0735 | 0.0281 |
| 2.63 to 3.28 | 0.1967 | 0.0021 | 0.0727 | 0.0972 | 0.0248 |
| 3.28 to 3.94 | 0.2324 | 0.0042 | 0.0350 | 0.1673 | 0.0260 |
| 3.94 to 4.60 | 0.2895 | 0.0048 | 0.0191 | 0.2268 | 0.0388 |
| 4.60 to 5.25 | 0.1615 | 0.0047 | 0.0069 | 0.1145 | 0.0354 |
| 5.25 to 5.91 | 0.1518 | 0.0031 | 0.0113 | 0.0974 | 0.0401 |
| 5.91 to 6.57 | 0.1235 | 0.0033 | 0.0225 | 0.0610 | 0.0368 |
| 6.57 to 7.22 | 0.1709 | 0.0046 | 0.0116 | 0.1424 | 0.0124 |
| 7.22 to 7.88 | 0.2533 | 0.0135 | 0.0061 | 0.2135 | 0.0201 |
| 7.88 to 8.54 | 0.2676 | 0.0359 | 0.0058 | 0.2071 | 0.0188 |
| 8.54 to 9.19 | 0.1554 | 0.0030 | 0.0007 | 0.1100 | 0.0418 |
| 9.19 to 9.85 | 0.1752 | 0.0059 | 0.0041 | 0.0824 | 0.0828 |
| 9.85 to 10.51 | 0.1315 | 0.0075 | 0.0028 | 0.0528 | 0.0684 |
| 10.51 to 11.16 | 0.1421 | 0.0034 | 0.0005 | 0.0536 | 0.0846 |
| 11.16 to 11.82 | 0.0849 | 0.0023 | 0.0003 | 0.0306 | 0.0517 |
| 11.82 to 12.47 | 0.0047 | 0.0001 | 0.0000 | 0.0018 | 0.0028 |
| 17.73 to 18.38 | 0.0769 | 0.0604 | 0.0005 | 0.0003 | 0.0156 |
| 18.38 to 19.04 | 0.0263 | 0.0221 | 0.0000 | 0.0002 | 0.0040 |
| 19.04 to 19.70 | 0.0506 | 0.0422 | 0.0001 | 0.0004 | 0.0080 |

#### Heat capacity and entropy

With x = hν/kT, a mode adds k·x²eˣ/(eˣ − 1)² to the heat capacity, k[x/(eˣ − 1) − ln(1 − e⁻ˣ)] to the entropy, and hν/2 + kT ln(1 − e⁻ˣ) to the free energy. These are averaged over the mesh, and given per atom. The mean square frequency is 62.92 THz², which corresponds to a Debye temperature of (h/k)·√(5⟨ν²⟩/3) = 491 K.

| T (K) | Free energy (meV) | Energy (meV) | Entropy (k) | Cv (k) | Cv (J/(g K)) |
| --- | --- | --- | --- | --- | --- |
| 0 | 42.85 | 42.85 | 0.0000 | 0.0000 | 0.0000 |
| 30 | 42.77 | 43.05 | 0.1073 | 0.2479 | 0.0560 |
| 40 | 42.64 | 43.34 | 0.2026 | 0.4265 | 0.0963 |
| 50 | 42.41 | 43.79 | 0.3181 | 0.6165 | 0.1392 |
| 75 | 41.37 | 45.62 | 0.6574 | 1.0820 | 0.2444 |
| 100 | 39.56 | 48.40 | 1.0255 | 1.4818 | 0.3347 |
| 125 | 36.96 | 51.94 | 1.3913 | 1.7953 | 0.4055 |
| 150 | 33.58 | 56.08 | 1.7407 | 2.0330 | 0.4592 |
| 200 | 24.68 | 65.58 | 2.3731 | 2.3502 | 0.5308 |
| 250 | 13.25 | 76.15 | 2.9196 | 2.5401 | 0.5737 |
| 300 | −0.37 | 87.37 | 3.3941 | 2.6602 | 0.6008 |
| 350 | −15.91 | 99.02 | 3.8106 | 2.7400 | 0.6188 |
| 400 | −33.14 | 110.95 | 4.1803 | 2.7953 | 0.6313 |
| 450 | −51.88 | 123.08 | 4.5119 | 2.8350 | 0.6403 |
| 500 | −71.98 | 135.37 | 4.8122 | 2.8644 | 0.6469 |
| 600 | −115.78 | 160.23 | 5.3383 | 2.9040 | 0.6559 |
| 700 | −163.76 | 185.37 | 5.7879 | 2.9286 | 0.6614 |
| 800 | −215.36 | 210.68 | 6.1801 | 2.9449 | 0.6651 |
| 900 | −270.15 | 236.11 | 6.5276 | 2.9562 | 0.6677 |
| 1000 | −327.76 | 261.62 | 6.8396 | 2.9644 | 0.6695 |

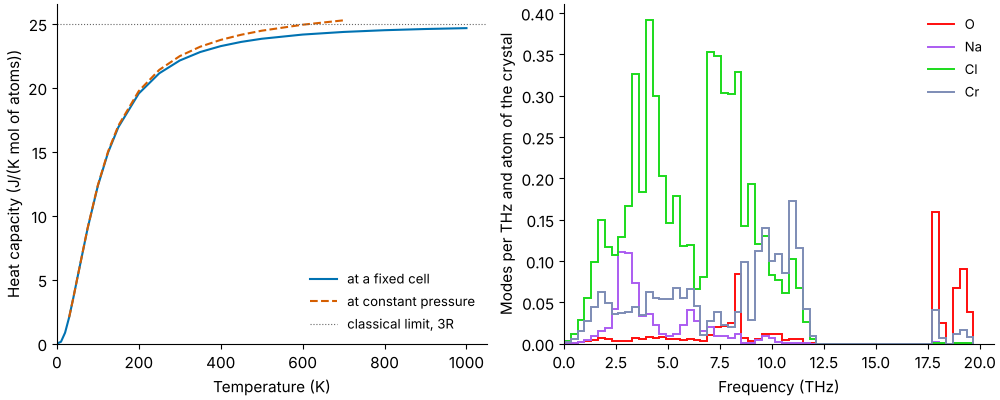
The lattice's heat capacity in S22 (left), and the density of the phonons from which it comes, divided among the elements by their shares of each mode's kinetic energy (right). The curve at constant pressure ends before the strain from warming passes 1.7% in the mean or 3% in one direction.

#### Stiffness

The cell was strained by ±0.6% in each of the six Voigt directions, with shears as engineering strains, and its atoms were relaxed each time. x, y and z are the Cartesian axes in which the conventional cell's unit vectors are a = (1.000, 0.000, 0.000), b = (−0.056, 0.998, −0.001), c = (−0.153, −0.062, 0.986). Stresses are in GPa, and positive in tension.

| Strain | xx | yy | zz | yz | xz | xy | Energy (meV/atom) | Largest shift (Å) |
| --- | --- | --- | --- | --- | --- | --- | --- | --- |
| +xx | 0.514 | 0.070 | 0.157 | −0.010 | −0.019 | −0.005 | 0.202 | 0.009 |
| −xx | −0.526 | −0.074 | −0.161 | 0.011 | 0.021 | 0.005 | 0.202 | 0.009 |
| +yy | 0.070 | 0.175 | 0.074 | 0.015 | 0.004 | 0.008 | 0.071 | 0.015 |
| −yy | −0.075 | −0.188 | −0.080 | −0.017 | −0.005 | −0.010 | 0.071 | 0.016 |
| +zz | 0.157 | 0.075 | 0.461 | −0.023 | −0.013 | 0.000 | 0.178 | 0.008 |
| −zz | −0.161 | −0.079 | −0.473 | 0.023 | 0.013 | 0.000 | 0.184 | 0.009 |
| +yz | −0.011 | 0.015 | −0.023 | 0.030 | 0.005 | −0.004 | 0.014 | 0.012 |
| −yz | 0.011 | −0.017 | 0.023 | −0.031 | −0.006 | 0.002 | 0.015 | 0.011 |
| +xz | −0.021 | 0.004 | −0.013 | 0.005 | 0.169 | −0.005 | 0.065 | 0.007 |
| −xz | 0.019 | −0.004 | 0.012 | −0.006 | −0.169 | 0.005 | 0.068 | 0.007 |
| +xy | −0.005 | 0.008 | 0.000 | −0.004 | −0.005 | 0.025 | 0.012 | 0.014 |
| −xy | 0.005 | −0.010 | −0.001 | 0.003 | 0.005 | −0.024 | 0.012 | 0.014 |

Each column of the stiffness is the difference between two such stresses over 0.012. So C₁₁ = (0.514 − (−0.526))/0.012 = 86.7 GPa. Making the matrix symmetric and giving it the relaxed structure's symmetry changes no entry by more than 0.1 GPa.

| C (GPa) | xx | yy | zz | yz | xz | xy |
| --- | --- | --- | --- | --- | --- | --- |
| xx | 86.7 | 12.1 | 26.5 | −1.8 | −3.3 | −0.9 |
| yy | 12.1 | 30.3 | 12.8 | 2.7 | 0.7 | 1.5 |
| zz | 26.5 | 12.8 | 77.8 | −3.8 | −2.1 | 0.0 |
| yz | −1.8 | 2.7 | −3.8 | 5.1 | 0.9 | −0.5 |
| xz | −3.3 | 0.7 | −2.1 | 0.9 | 28.2 | −0.8 |
| xy | −0.9 | 1.5 | 0.0 | −0.5 | −0.8 | 4.1 |

Its least eigenvalue is 3.4 GPa, so it resists every strain. Its inverse is the compliance S, and one over the sum of S's upper left nine entries is the static bulk modulus under even pressure, 24.4 GPa.

#### Grüneisen parameters

The force constants were calculated again in each of the twelve strained cells. A mode with eigenvector e and angular frequency ω then has γᵢ = −⟨e|∂D/∂εᵢ|e⟩/(2ω²) = −∂ln ω/∂εᵢ, where D is the dynamical matrix, and its volume parameter is the mean of γ along x, y and z. The optical modes at Γ are these. Modes within 0.005 THz share their mean. No separate long-range electric term is added to the phonons, so the splitting of longitudinal from transverse optical modes is missing at Γ and rough near it.

| Mode | THz | Mostly | γ xx | γ yy | γ zz | γ volume |
| --- | --- | --- | --- | --- | --- | --- |
| 4 | 1.18 | Cl 68% | 0.65 | 2.16 | 0.78 | 1.20 |
| 5 | 1.24 | Cl 62% | 0.63 | 2.82 | 0.96 | 1.47 |
| 6 | 1.68 | Cl 63% | 2.64 | 0.24 | 0.61 | 1.17 |
| 7 | 1.71 | Cl 57% | 2.10 | 0.16 | 0.36 | 0.87 |
| 8 | 2.73 | Na 62% | 1.25 | 2.43 | 1.56 | 1.75 |
| 9 | 2.79 | Cl 49% | 0.32 | 1.83 | 1.66 | 1.27 |
| 10 | 2.84 | Na 72% | 1.98 | 2.98 | 1.35 | 2.10 |
| 11 | 2.94 | Na 48% | 1.36 | 2.22 | 1.22 | 1.60 |
| 12 | 2.98 | Cl 68% | 0.47 | 0.97 | 2.33 | 1.26 |
| 13 | 3.04 | Cl 72% | 0.59 | 0.80 | 1.74 | 1.04 |
| 14 | 3.23 | Cl 55% | 0.85 | 1.91 | 1.95 | 1.57 |
| 15 | 3.31 | Cl 49% | 0.94 | 2.10 | 2.30 | 1.78 |
| 16 | 3.45 | Cl 84% | 0.99 | 1.62 | 1.06 | 1.22 |
| 17 | 3.58 | Cl 85% | 0.94 | 1.20 | 0.99 | 1.04 |
| 18 | 3.71 | Cl 82% | 1.10 | 1.08 | 1.30 | 1.16 |
| 19 | 3.80 | Cl 79% | 1.16 | 1.94 | 0.97 | 1.36 |
| 20 | 3.94 | Cl 84% | 2.01 | 0.51 | 1.54 | 1.35 |
| 21 | 4.06 | Cl 86% | 1.53 | 1.29 | 0.74 | 1.19 |
| 22 | 4.07 | Cl 89% | 1.36 | 0.93 | 0.74 | 1.01 |
| 23 | 4.32 | Cl 73% | 1.36 | 1.14 | 1.00 | 1.17 |
| 24 | 4.38 | Cl 89% | 1.34 | 0.72 | 0.83 | 0.96 |
| 25 | 4.45 | Cl 76% | 1.47 | 1.19 | 0.94 | 1.20 |
| 26 | 4.57 | Cl 84% | 1.12 | 0.64 | 1.27 | 1.01 |
| 27 | 4.80 | Cl 87% | 0.49 | 0.43 | 0.92 | 0.61 |
| 28 | 4.92 | Cl 93% | 1.30 | 0.94 | 1.15 | 1.13 |
| 29 | 5.08 | Cr 54% | 0.39 | −0.12 | 0.45 | 0.24 |
| 30 | 5.15 | Cl 73% | 0.57 | 0.35 | 1.23 | 0.72 |
| 31 | 5.26 | Cl 69% | 0.63 | 0.41 | 0.89 | 0.64 |
| 32 | 5.35 | Cl 79% | 0.76 | 0.38 | 0.72 | 0.62 |
| 33 | 5.54 | Cl 53% | 0.34 | 0.54 | 0.36 | 0.41 |
| 34 | 5.75 | Cl 51% | 0.52 | 0.41 | 0.13 | 0.35 |
| 35 | 6.06 | Na 45% | 0.94 | 0.68 | 0.98 | 0.87 |
| 36 | 6.14 | Cl 49% | 0.24 | 0.32 | 0.25 | 0.27 |
| 37 | 6.20 | Cl 45% | 0.54 | 0.41 | 0.32 | 0.42 |
| 38 | 6.40 | Cl 51% | 0.21 | 0.34 | −0.05 | 0.17 |
| 39 | 6.97 | Cl 78% | 1.01 | 0.27 | 1.65 | 0.98 |
| 40 | 6.98 | Cl 81% | 0.98 | 0.22 | 0.88 | 0.70 |
| 41 | 7.07 | Cl 93% | 1.69 | 0.55 | 0.94 | 1.06 |
| 42 | 7.11 | Cl 90% | 1.15 | 0.46 | 1.31 | 0.97 |
| 43 | 7.16 | Cl 86% | 1.35 | 0.30 | 0.92 | 0.86 |
| 44 | 7.28 | Cl 78% | 1.93 | 0.55 | 1.09 | 1.19 |
| 45 | 7.38 | Cl 87% | 1.19 | 0.51 | 1.08 | 0.93 |
| 46 | 7.45 | Cl 93% | 0.98 | 0.31 | 0.77 | 0.68 |
| 47 | 7.49 | Cl 69% | 1.27 | 0.29 | 1.23 | 0.93 |
| 48 | 7.67 | Cl 91% | 0.54 | 0.32 | 1.25 | 0.70 |
| 49 | 7.77 | Cl 89% | 1.10 | 0.65 | 1.58 | 1.11 |
| 50 | 7.96 | Cl 92% | 0.98 | 0.30 | 0.60 | 0.63 |
| 51 | 8.03 | Cl 75% | 0.46 | 0.45 | 1.10 | 0.67 |
| 52 | 8.07 | Cl 82% | 1.07 | 0.46 | 0.88 | 0.80 |
| 53 | 8.31 | Cl 90% | 1.21 | 0.33 | 1.14 | 0.89 |
| 54 | 8.36 | Cl 78% | 1.55 | 0.48 | 0.99 | 1.01 |
| 55 | 8.47 | Cl 61% | 1.18 | 0.71 | 0.87 | 0.92 |
| 56 | 8.50 | Cl 58% | 0.69 | 0.75 | 0.54 | 0.66 |
| 57 | 8.71 | Cl 52% | 1.05 | 0.18 | 0.76 | 0.66 |
| 58 | 8.82 | Cl 51% | 1.22 | 0.24 | 0.71 | 0.72 |
| 59 | 8.92 | Cl 93% | 0.55 | 0.46 | 0.65 | 0.55 |
| 60 | 9.15 | Cl 93% | 1.01 | 0.32 | 0.79 | 0.71 |
| 61 | 9.28 | Cl 51% | 0.67 | 0.35 | 0.85 | 0.62 |
| 62 | 9.43 | Cr 50% | 1.20 | 0.20 | 0.67 | 0.69 |
| 63 | 9.55 | Cl 45% | 0.85 | 0.45 | 0.78 | 0.69 |
| 64 | 9.58 | Cr 55% | 0.74 | 0.33 | 0.74 | 0.60 |
| 65 | 9.78 | Cr 47% | 0.76 | 0.53 | 1.20 | 0.83 |
| 66 | 9.92 | Cr 54% | 0.66 | 0.39 | 0.82 | 0.62 |
| 67 | 10.18 | Cr 54% | 0.86 | 0.29 | 0.54 | 0.56 |
| 68 | 10.55 | Cr 55% | 0.76 | 0.23 | 0.62 | 0.54 |
| 69 | 10.67 | Cr 53% | 0.52 | 0.28 | 1.05 | 0.62 |
| 70 | 10.76 | Cr 58% | 0.65 | 0.13 | 0.38 | 0.38 |
| 71 | 11.00 | Cr 63% | 0.37 | 0.21 | 0.53 | 0.37 |
| 72 | 11.14 | Cr 62% | 0.39 | 0.24 | 0.69 | 0.44 |
| 73 | 11.32 | Cr 58% | 0.44 | 0.27 | 0.71 | 0.47 |
| 74 | 11.51 | Cr 60% | 0.73 | 0.10 | 0.73 | 0.52 |
| 75 | 17.96 | O 79% | 0.95 | 0.28 | 0.66 | 0.63 |
| 76 | 18.04 | O 78% | 0.97 | 0.32 | 0.64 | 0.64 |
| 77 | 18.75 | O 84% | 0.85 | 0.24 | 0.49 | 0.53 |
| 78 | 19.04 | O 84% | 0.80 | 0.25 | 0.45 | 0.50 |

Over the whole mesh, with the branches numbered by frequency at each wave vector:

| Branch | Range (THz) | Mean γ | Its standard deviation | Heat capacity at 300 K (k) | Mostly |
| --- | --- | --- | --- | --- | --- |
| 1 | 0.12 to 1.80 | 1.53 | 0.63 | 0.997 | Cl 63% |
| 2 | 0.32 to 1.92 | 1.31 | 0.74 | 0.996 | Cl 63% |
| 3 | 0.54 to 2.04 | 1.33 | 0.68 | 0.995 | Cl 63% |
| 4 | 0.96 to 2.23 | 1.21 | 0.53 | 0.993 | Cl 61% |
| 5 | 1.26 to 2.26 | 1.22 | 0.54 | 0.992 | Cl 63% |
| 6 | 1.56 to 2.44 | 1.03 | 0.36 | 0.991 | Cl 65% |
| 7 | 1.83 to 2.65 | 1.14 | 0.28 | 0.989 | Cl 57% |
| 8 | 2.06 to 2.73 | 1.22 | 0.22 | 0.986 | Cl 51% |
| 9 | 2.45 to 2.90 | 1.24 | 0.23 | 0.985 | Cl 55% |
| 10 | 2.73 to 3.03 | 1.62 | 0.32 | 0.983 | Na 44% |
| 11 | 2.82 to 3.13 | 1.58 | 0.30 | 0.981 | Cl 46% |
| 12 | 2.91 to 3.26 | 1.52 | 0.26 | 0.980 | Cl 51% |
| 13 | 2.97 to 3.37 | 1.44 | 0.25 | 0.978 | Cl 54% |
| 14 | 3.21 to 3.49 | 1.29 | 0.21 | 0.977 | Cl 67% |
| 15 | 3.26 to 3.56 | 1.30 | 0.19 | 0.975 | Cl 74% |
| 16 | 3.32 to 3.61 | 1.32 | 0.20 | 0.974 | Cl 75% |
| 17 | 3.43 to 3.76 | 1.26 | 0.16 | 0.973 | Cl 74% |
| 18 | 3.51 to 3.96 | 1.27 | 0.21 | 0.971 | Cl 72% |
| 19 | 3.59 to 4.09 | 1.18 | 0.25 | 0.969 | Cl 71% |
| 20 | 3.73 to 4.15 | 1.11 | 0.22 | 0.967 | Cl 77% |
| 21 | 3.92 to 4.16 | 1.03 | 0.14 | 0.966 | Cl 78% |
| 22 | 3.98 to 4.21 | 0.97 | 0.10 | 0.965 | Cl 80% |
| 23 | 4.08 to 4.38 | 0.98 | 0.12 | 0.963 | Cl 78% |
| 24 | 4.15 to 4.41 | 0.94 | 0.12 | 0.962 | Cl 79% |
| 25 | 4.22 to 4.51 | 1.00 | 0.15 | 0.960 | Cl 78% |
| 26 | 4.36 to 4.58 | 0.96 | 0.13 | 0.958 | Cl 78% |
| 27 | 4.41 to 4.81 | 0.88 | 0.14 | 0.956 | Cl 75% |
| 28 | 4.60 to 4.94 | 0.85 | 0.14 | 0.953 | Cl 74% |
| 29 | 4.71 to 5.10 | 0.82 | 0.15 | 0.951 | Cl 72% |
| 30 | 4.80 to 5.21 | 0.65 | 0.11 | 0.948 | Cl 68% |
| 31 | 4.88 to 5.37 | 0.59 | 0.08 | 0.944 | Cl 67% |
| 32 | 5.05 to 5.54 | 0.58 | 0.08 | 0.941 | Cl 69% |
| 33 | 5.23 to 5.72 | 0.50 | 0.11 | 0.938 | Cl 67% |
| 34 | 5.38 to 5.99 | 0.46 | 0.14 | 0.933 | Cl 57% |
| 35 | 5.56 to 6.23 | 0.53 | 0.20 | 0.930 | Cl 55% |
| 36 | 5.77 to 6.25 | 0.44 | 0.18 | 0.927 | Cl 54% |
| 37 | 5.94 to 6.47 | 0.53 | 0.15 | 0.923 | Cl 52% |
| 38 | 6.19 to 6.59 | 0.59 | 0.18 | 0.917 | Cl 46% |
| 39 | 6.58 to 6.96 | 1.00 | 0.12 | 0.906 | Cl 74% |
| 40 | 6.71 to 7.00 | 1.00 | 0.13 | 0.904 | Cl 82% |
| 41 | 6.97 to 7.06 | 1.01 | 0.08 | 0.901 | Cl 91% |
| 42 | 7.08 to 7.18 | 0.87 | 0.09 | 0.899 | Cl 87% |
| 43 | 7.13 to 7.30 | 0.94 | 0.08 | 0.896 | Cl 84% |
| 44 | 7.28 to 7.37 | 1.01 | 0.08 | 0.893 | Cl 85% |
| 45 | 7.37 to 7.51 | 0.90 | 0.07 | 0.890 | Cl 85% |
| 46 | 7.43 to 7.61 | 0.84 | 0.08 | 0.888 | Cl 84% |
| 47 | 7.47 to 7.66 | 0.87 | 0.06 | 0.886 | Cl 82% |
| 48 | 7.63 to 7.74 | 0.81 | 0.05 | 0.883 | Cl 83% |
| 49 | 7.68 to 7.86 | 0.81 | 0.09 | 0.881 | Cl 88% |
| 50 | 7.89 to 8.02 | 0.69 | 0.04 | 0.875 | Cl 86% |
| 51 | 7.97 to 8.08 | 0.73 | 0.06 | 0.873 | Cl 86% |
| 52 | 8.06 to 8.20 | 0.79 | 0.06 | 0.870 | Cl 84% |
| 53 | 8.20 to 8.33 | 0.80 | 0.05 | 0.866 | Cl 85% |
| 54 | 8.33 to 8.40 | 0.84 | 0.07 | 0.863 | Cl 76% |
| 55 | 8.38 to 8.49 | 0.68 | 0.07 | 0.861 | Cl 64% |
| 56 | 8.45 to 8.54 | 0.68 | 0.11 | 0.859 | Cl 60% |
| 57 | 8.69 to 8.77 | 0.74 | 0.05 | 0.852 | Cl 52% |
| 58 | 8.77 to 8.89 | 0.67 | 0.04 | 0.849 | Cl 59% |
| 59 | 8.84 to 9.03 | 0.60 | 0.04 | 0.846 | Cl 82% |
| 60 | 9.01 to 9.16 | 0.68 | 0.03 | 0.841 | Cl 90% |
| 61 | 9.27 to 9.43 | 0.71 | 0.05 | 0.834 | Cl 51% |
| 62 | 9.39 to 9.50 | 0.70 | 0.03 | 0.830 | Cl 48% |
| 63 | 9.49 to 9.69 | 0.65 | 0.05 | 0.825 | Cr 49% |
| 64 | 9.54 to 9.81 | 0.68 | 0.06 | 0.822 | Cr 47% |
| 65 | 9.68 to 10.05 | 0.70 | 0.06 | 0.816 | Cr 49% |
| 66 | 9.83 to 10.17 | 0.66 | 0.04 | 0.811 | Cr 49% |
| 67 | 10.12 to 10.31 | 0.56 | 0.03 | 0.804 | Cr 55% |
| 68 | 10.32 to 10.54 | 0.50 | 0.02 | 0.797 | Cr 54% |
| 69 | 10.48 to 10.75 | 0.53 | 0.03 | 0.790 | Cr 56% |
| 70 | 10.74 to 10.99 | 0.45 | 0.02 | 0.782 | Cr 61% |
| 71 | 10.83 to 11.11 | 0.47 | 0.05 | 0.778 | Cr 60% |
| 72 | 11.04 to 11.24 | 0.42 | 0.03 | 0.773 | Cr 63% |
| 73 | 11.11 to 11.48 | 0.45 | 0.02 | 0.766 | Cr 61% |
| 74 | 11.35 to 11.99 | 0.47 | 0.05 | 0.757 | Cr 60% |
| 75 | 17.91 to 18.03 | 0.63 | 0.00 | 0.525 | O 79% |
| 76 | 17.99 to 18.11 | 0.64 | 0.01 | 0.522 | O 78% |
| 77 | 18.76 to 19.38 | 0.52 | 0.01 | 0.487 | O 84% |
| 78 | 19.00 to 19.70 | 0.50 | 0.01 | 0.478 | O 84% |

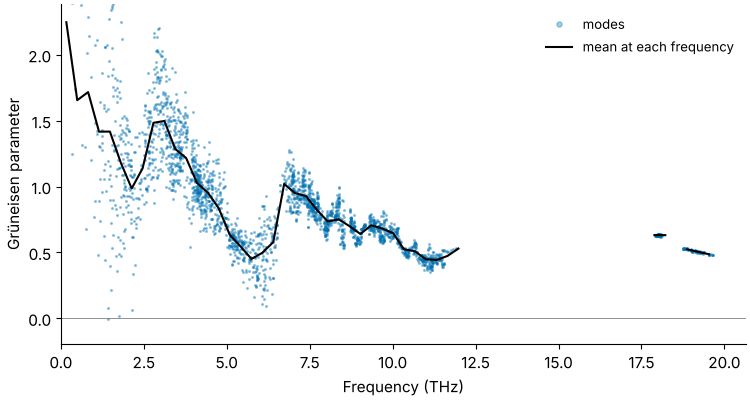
The volume Grüneisen parameters of 2,500 modes of S22 picked at random from the mesh, of which 20 lie outside the plot. A positive one softens as the crystal swells. Modes with a negative one hold 0.1% of the heat capacity at 300 K.

#### Expansion to first order

Warming at a fixed cell builds up a thermal pressure, positive in compression, whose slope with temperature is Σ c·γᵢ/V over the modes, where c is a mode's heat capacity. Letting the cell yield turns that into α = S·Σ c·γ/V. At 300 K, Cv = 2.6602 k per atom and V = 20.573 Å³ per atom, so Cv/V = 1.7852 MPa/K.

| Direction | γ, weighted by heat capacity | Thermal pressure's slope (MPa/K) | α (10⁻⁶/K) |
| --- | --- | --- | --- |
| xx | 0.928 | 1.656 | 9.62 |
| yy | 0.781 | 1.395 | 39.70 |
| zz | 0.963 | 1.719 | 11.57 |
| yz | −0.012 | −0.021 | −15.83 |
| xz | 0.026 | 0.046 | 2.56 |
| xy | −0.013 | −0.024 | −20.24 |

The first three add up to a volume coefficient of 60.9×10⁻⁶/K, and the shears are engineering strains. The tensor's principal values are 6.2, 10.0, 44.7×10⁻⁶/K. Zero-point motion alone swells the static cell by 0.82% in volume. The heat capacity at constant pressure adds T·V·α·C·α, which is 0.0412 k per atom at 300 K.

| T (K) | γ = αBV/Cv | α along a (10⁻⁶/K) | along b | along c | α volume | Volume over the static one (%) | Cp (J/(K mol of atoms)) |
| --- | --- | --- | --- | --- | --- | --- | --- |
| 30 | 1.545 | 0.03 | 9.44 | 0.92 | 10.54 | 0.835 | 2.062 |
| 40 | 1.420 | 0.46 | 14.65 | 1.67 | 16.67 | 0.849 | 3.549 |
| 50 | 1.317 | 1.05 | 19.17 | 2.51 | 22.33 | 0.868 | 5.133 |
| 75 | 1.130 | 2.79 | 27.09 | 4.66 | 33.64 | 0.939 | 9.022 |
| 100 | 1.021 | 4.46 | 31.76 | 6.55 | 41.62 | 1.034 | 12.373 |
| 125 | 0.956 | 5.81 | 34.67 | 8.04 | 47.24 | 1.145 | 15.011 |
| 150 | 0.916 | 6.85 | 36.58 | 9.16 | 51.23 | 1.268 | 17.023 |
| 200 | 0.870 | 8.24 | 38.83 | 10.63 | 56.26 | 1.538 | 19.735 |
| 250 | 0.846 | 9.09 | 40.04 | 11.49 | 59.13 | 1.828 | 21.388 |
| 300 | 0.832 | 9.63 | 40.76 | 12.03 | 60.90 | 2.128 | 22.460 |
| 350 | 0.823 | 9.99 | 41.22 | 12.38 | 62.05 | 2.436 | 23.197 |
| 400 | 0.817 | 10.24 | 41.52 | 12.62 | 62.84 | 2.748 | 23.729 |
| 450 | 0.813 | 10.43 | 41.74 | 12.80 | 63.40 | 3.064 | 24.131 |
| 500 | 0.810 | 10.56 | 41.90 | 12.92 | 63.81 | 3.382 | 24.445 |
| 600 | 0.806 | 10.74 | 42.11 | 13.09 | 64.36 | 4.023 | 24.914 |
| 700 | 0.803 | 10.86 | 42.24 | 13.20 | 64.70 | 4.668 | 25.257 |

Under 30 K the mesh is too coarse for the few modes that count. By 800 K the strain from warming has passed 1.7% in the mean or 3% in one direction, and a theory of first order gives no value.

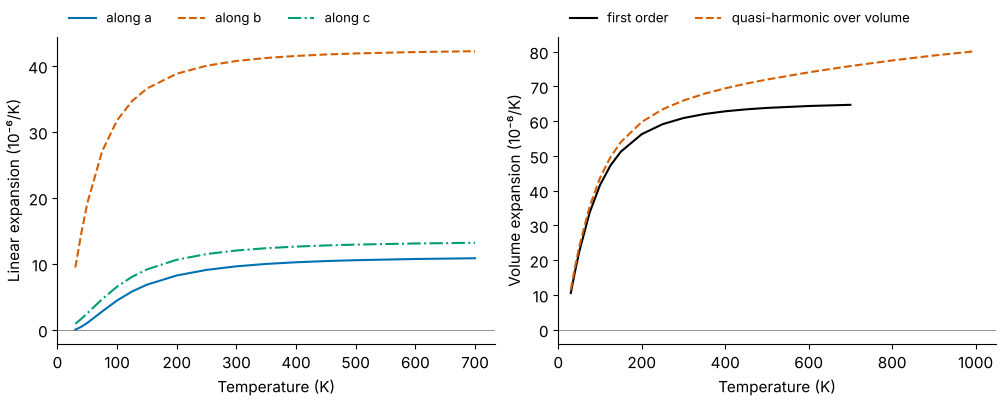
The coefficients of thermal expansion of S22, along the conventional cell's axes to first order (left) and of its volume (right). The first-order curves end before the strain from warming passes 1.7% in the mean or 3% in one direction. The quasi-harmonic curve ends where its least free energy leaves the volumes in the fit, or at 1,000 K.

#### The quasi-harmonic approximation over volume

At each of these volumes the cell's shape and the atoms were relaxed in the static potential, and the phonons were calculated again. Energies are in meV per atom, the static one being measured from the static minimum.

| Change (%) | Volume (Å³/atom) | Static energy | Static pressure (GPa) | Lowest mode (THz) | Mean (THz) | Phonons' free energy at 0 K | 300 K | 600 K | 900 K | In the fit |
| --- | --- | --- | --- | --- | --- | --- | --- | --- | --- | --- |
| −3.5 | 19.853 | 2.12 | 0.996 | 0.15 | 7.066 | 43.84 | 2.10 | −111.12 | −263.25 | yes |
| −2.0 | 20.161 | 0.66 | 0.531 | 0.13 | 6.995 | 43.39 | 1.01 | −113.17 | −266.29 | yes |
| −1.0 | 20.367 | 0.16 | 0.254 | 0.12 | 6.950 | 43.12 | 0.31 | −114.50 | −268.25 | yes |
| 0.0 | 20.573 | 0.00 | 0.000 | 0.12 | 6.907 | 42.85 | −0.37 | −115.77 | −270.14 | yes |
| 1.0 | 20.779 | 0.15 | −0.234 | 0.11 | 6.866 | 42.59 | −1.05 | −117.06 | −272.05 | yes |
| 2.0 | 20.984 | 0.59 | −0.446 | 0.11 | 6.828 | 42.36 | −1.67 | −118.24 | −273.80 | yes |
| 3.5 | 21.293 | 1.73 | −0.728 | 0.10 | 6.774 | 42.02 | −2.59 | −119.99 | −276.40 | yes |
| 5.0 | 21.602 | 3.37 | −0.971 | 0.10 | 6.725 | 41.72 | −3.47 | −121.67 | −278.89 | yes |
| 7.0 | 22.013 | 6.22 | −1.237 | 0.09 | 6.665 | 41.34 | −4.62 | −123.85 | −282.14 | yes |
| 9.5 | 22.527 | 10.61 | −1.480 | 0.07 | 6.603 | 40.96 | −5.93 | −126.38 | −285.90 | yes |

The static energy is fitted by a third-order Birch–Murnaghan curve, which gives the calculated pressures within 0.02 GPa, and the phonons' free energy by a parabola, which misses it at 300 K by at most 0.021 meV per atom. Their sum F is least at the equilibrium volume. There B = V·∂²F/∂V², α = (∂s/∂V)/B with s the entropy, and Cp = Cv + T·V·B·α².

| T (K) | Volume (Å³/atom) | B (GPa) | α volume (10⁻⁶/K) | The same to first order | Cp (J/(K mol of atoms)) |
| --- | --- | --- | --- | --- | --- |
| 0 | 20.7401 | 23.7 | 0.0 | 0.0 | 0.000 |
| 50 | 20.7501 | 23.6 | 23.8 | 22.3 | 5.204 |
| 75 | 20.7655 | 23.4 | 35.4 | 33.6 | 9.103 |
| 100 | 20.7862 | 23.2 | 43.7 | 41.6 | 12.457 |
| 125 | 20.8103 | 23.0 | 49.6 | 47.2 | 15.095 |
| 150 | 20.8377 | 22.8 | 54.0 | 51.2 | 17.105 |
| 200 | 20.8972 | 22.4 | 59.8 | 56.3 | 19.810 |
| 250 | 20.9621 | 22.0 | 63.4 | 59.1 | 21.458 |
| 300 | 21.0296 | 21.5 | 65.9 | 60.9 | 22.527 |
| 350 | 21.1005 | 21.1 | 67.9 | 62.0 | 23.262 |
| 400 | 21.1727 | 20.7 | 69.4 | 62.8 | 23.793 |
| 450 | 21.2476 | 20.3 | 70.8 | 63.4 | 24.195 |
| 500 | 21.3231 | 19.9 | 72.0 | 63.8 | 24.512 |
| 600 | 21.4796 | 19.1 | 74.0 | 64.4 | 24.985 |
| 700 | 21.6414 | 18.3 | 75.9 | 64.7 | 25.334 |
| 800 | 21.8079 | 17.5 | 77.5 | none | 25.612 |
| 900 | 21.9791 | 16.8 | 78.9 | none | 25.846 |
| 1000 | 22.1542 | 16.2 | 80.1 | none | 26.048 |

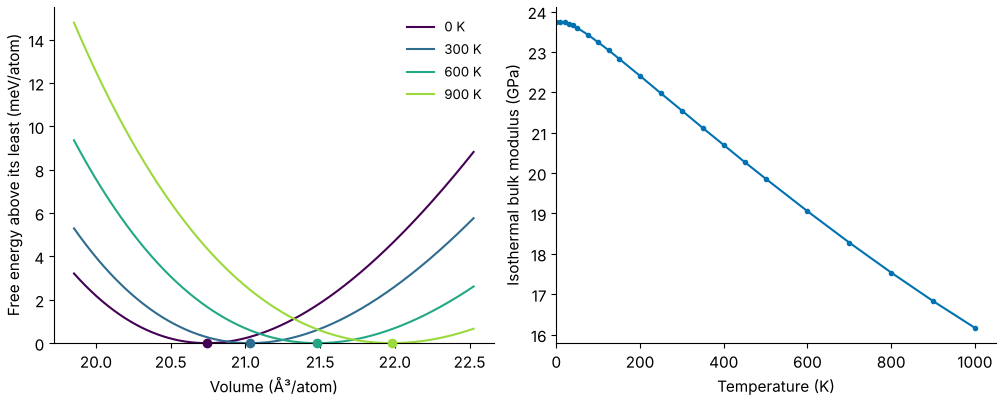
The fitted quasi-harmonic free energy of S22 against volume, each curve measured from its own lowest value, with a dot on each minimum that lies inside the range (left). The bulk modulus is the curvature at the minimum (right).

#### Error bars

The first-order calculation was repeated with a supercell of 156 atoms, a mesh of 8×8×4 and strains of ±1.0%. Its lowest mode is 0.23 THz. At 300 K the two runs give the following.

| Run | α along a (10⁻⁶/K) | along b | along c | α volume | γ = αBV/Cv | Static B (GPa) | Cp (J/(K mol of atoms)) | Entropy (J/(K mol of atoms)) |
| --- | --- | --- | --- | --- | --- | --- | --- | --- |
| Main | 9.63 | 40.76 | 12.03 | 60.90 | 0.83 | 24.39 | 22.46 | 28.22 |
| Repeated | 10.08 | 40.44 | 12.32 | 61.42 | 0.84 | 24.40 | 22.47 | 28.23 |

The fit over volume was repeated without an outer volume.

| Fit | B (GPa) | α volume (10⁻⁶/K) |
| --- | --- | --- |
| All volumes | 21.55 | 65.95 |
| Without the smallest | 21.57 | 65.75 |
| Without the largest | 21.68 | 65.44 |

| Value | Source | Arithmetic | Change |
| --- | --- | --- | --- |
| Volume expansion, first order (10⁻⁶/K) | supercell, mesh and strain | 61.42 − 60.90 | 0.52 |
| Volume expansion, first order (10⁻⁶/K) | the two theories | 65.95 − 60.90 | 5.05 |
| Volume expansion, quasi-harmonic over volume (10⁻⁶/K) | the two theories | 60.90 − 65.95 | −5.05 |
| Volume expansion, quasi-harmonic over volume (10⁻⁶/K) | the fit's range | 65.44 − 65.95 | −0.51 |
| Grüneisen parameter, αBV/Cv | supercell, mesh and strain | 0.84 − 0.83 | 0.01 |
| Grüneisen parameter, αBV/Cv | the two theories | 5.05 × 0.0137, which is BV/Cv in 10⁶ K | 0.07 |
| Cp (J/(K mol of atoms)) | supercell, mesh and strain | 22.47 − 22.46 | 0.01 |
| Cp (J/(K mol of atoms)) | the expansion's bar | 2 × 5.08/60.90 × 0.34, which is Cp − Cv | 0.06 |
| Vibrational entropy (J/(K mol of atoms)) | supercell, mesh and strain | 28.23 − 28.22 | 0.01 |
| Static bulk modulus (GPa) | supercell, mesh and strain | 24.40 − 24.39 | 0.01 |
| Bulk modulus, quasi-harmonic over volume (GPa) | the fit's range | 21.68 − 21.55 | 0.13 |

A value's bar is the root of the sum of the squares of its changes, and at least one in the last place that is printed.

### The polymorph's values

| At 300 K | Value | Error bar | The bar covers |
| --- | --- | --- | --- |
| Volume expansion, first order (10⁻⁶/K) | 60.9 | ±5.1 | supercell, mesh and strain; the two theories |
| Volume expansion, quasi-harmonic over volume (10⁻⁶/K) | 65.9 | ±5.1 | the two theories; the fit's range |
| Grüneisen parameter, αBV/Cv | 0.83 | ±0.07 | supercell, mesh and strain; the two theories |
| Cp (J/(K mol of atoms)) | 22.46 | ±0.06 | supercell, mesh and strain; the expansion's bar |
| Vibrational entropy (J/(K mol of atoms)) | 28.22 | ±0.01 | supercell, mesh and strain |
| Static bulk modulus (GPa) | 24.4 | ±0.1 | supercell, mesh and strain |
| Bulk modulus, quasi-harmonic over volume (GPa) | 21.5 | ±0.1 | the fit's range |
| Cp (J/(g K)) | 0.610 | ±0.002 | supercell, mesh and strain; the expansion's bar |
| Debye temperature of the hot limit, from the mean square frequency (K) | 491 | not calculated | nothing |

The linear expansion of S22 at 300 K, to first order and in 10⁻⁶/K, is:

| Run | Along a | Along b | Along c | Least principal value | Middle | Greatest |
| --- | --- | --- | --- | --- | --- | --- |
| Main | 9.6 | 40.8 | 12.0 | 6.2 | 10.0 | 44.7 |
| Repeated with other settings | 10.1 | 40.4 | 12.3 | 6.9 | 10.3 | 44.2 |

As a test, six supercells were drawn from the harmonic phonons' own distribution of displacements, with zero-point motion. This is the rms force that the harmonic constants miss in them, as a share of the whole, at the first of 100, 300 and 600 K where it passes 40%. A large share need not shift an element's mean frequency much.

| T (K) | All atoms of S22 | O | Na | Cl | Cr |
| --- | --- | --- | --- | --- | --- |
| 300 | 23% | 22% | 47% | 22% | 22% |

No bar covers anharmonicity beyond the quasi-harmonic level or the functional's error. The potential has no spins, so magnetic order, its heat capacity and its coupling to the lattice are left out. For Na in S22 47% of the rms force isn't harmonic at 300 K, so that element's motion is rough from there. No separate long-range electric term is added to the phonons, so the splitting of longitudinal from transverse optical modes is missing at Γ and rough near it. Values above room temperature assume that the phase survives.

## Thermal conductivity of the lattice of polymorph S22

The phonons here are calculated in the learned interatomic potential that was used for the structure search.

Phonons carry heat in two ways. Each mode travels as a particle until it is scattered, which gives κ = Σ c·v·v·τ/V from its heat capacity c, group velocity v and lifetime τ. Where branches lie closer together than their widths, heat also passes between them like a wave. That second part, the coherence, comes from the terms of the Green–Kubo formula that join two different branches at one wave vector, each weighted by a Lorentzian of their difference in frequency with the sum of their widths. It is negligible in simple crystals, but its share grows with temperature, and it can dominate in large or soft cells. Both need the modes' widths, and so the cubic part of the energy.

### Polymorph S22

The structure (26 atoms in the primitive cell) is at rest in the potential, and its harmonic constants come from a supercell of 260 atoms.

#### How anharmonic it is

Six supercells were drawn at each temperature from the harmonic phonons' own distribution of displacements, with zero-point motion and without modes under 0.3 THz. The measure is the rms of the force that the harmonic constants miss, over the rms of the whole force. Perturbation theory is taken here to be rough where that passes 0.4.

| T (K) | All atoms | O | Na | Cl | Cr |
| --- | --- | --- | --- | --- | --- |
| 100 | 0.177 | 0.199 | 0.252 | 0.164 | 0.173 |
| 300 | 0.229 | 0.219 | 0.468 | 0.223 | 0.220 |
| 600 | 0.328 | 0.259 | 0.634 | 0.326 | 0.294 |

#### Third-order force constants

Each atom of the primitive cell was moved by ±0.03 Å along each axis, together with each atom within 6.17 Å of it, in a supercell of 156 atoms. That took 47,160 supercells. From the force F on a third atom, Φ = −[F(+,+) − F(+,−) − F(−,+) + F(−,−)]/(4h²), where h is the step. The constants were kept for the 32,604 ordered sets of three atoms, the first in the primitive cell, that all lie within that range of one another. They should not depend on the order of the three, and averaging over the orders changed them by 1.21%. They should also sum to zero over any one atom, since moving the whole crystal costs nothing. The cut-off breaks that rule slightly, and restoring it changed them by 0.60%.

#### Widths

A mode decays into two others, or merges with one, at a rate given by the golden rule, and its width is that rate over 2π. The sum runs over a mesh of 216 wave vectors, of which 109 are distinct, with tetrahedra for the conservation of energy. Natural isotopes add a width that doesn't depend on temperature. Widths here are full widths in THz, and a lifetime is τ = 1/(2π × width). These are the optical modes at Γ. The rule fails for a mode that is wider than its frequency, and overstates the isotopes' width in a flat branch. No separate long-range electric term is added to the phonons, so the splitting of longitudinal from transverse optical modes is missing at Γ and rough near it.

| Mode | THz | Width at 100 K | 300 K | 600 K | From isotopes | Lifetime at 300 K (ps) |
| --- | --- | --- | --- | --- | --- | --- |
| 4 | 1.18 | 0.0055 | 0.0210 | 0.0434 | 0.0000 | 7.55 |
| 5 | 1.24 | 0.0057 | 0.0211 | 0.0434 | 0.0000 | 7.51 |
| 6 | 1.68 | 0.0043 | 0.0169 | 0.0348 | 0.0001 | 9.37 |
| 7 | 1.71 | 0.0049 | 0.0195 | 0.0403 | 0.0001 | 8.13 |
| 8 | 2.73 | 0.0415 | 0.1518 | 0.3107 | 0.0003 | 1.05 |
| 9 | 2.79 | 0.0308 | 0.1179 | 0.2427 | 0.0002 | 1.35 |
| 10 | 2.84 | 0.0459 | 0.1665 | 0.3404 | 0.0003 | 0.954 |
| 11 | 2.94 | 0.0391 | 0.1462 | 0.2998 | 0.0007 | 1.08 |
| 12 | 2.98 | 0.0141 | 0.0520 | 0.1067 | 0.0009 | 3.01 |
| 13 | 3.04 | 0.0100 | 0.0395 | 0.0817 | 0.0010 | 3.94 |
| 14 | 3.23 | 0.0305 | 0.1119 | 0.2291 | 0.0009 | 1.41 |
| 15 | 3.31 | 0.0380 | 0.1359 | 0.2776 | 0.0010 | 1.16 |
| 16 | 3.45 | 0.0255 | 0.0910 | 0.1861 | 0.0046 | 1.66 |
| 17 | 3.58 | 0.0269 | 0.0951 | 0.1942 | 0.0043 | 1.60 |
| 18 | 3.71 | 0.0289 | 0.1027 | 0.2098 | 0.0039 | 1.49 |
| 19 | 3.80 | 0.0371 | 0.1305 | 0.2663 | 0.0023 | 1.20 |
| 20 | 3.94 | 0.0178 | 0.0651 | 0.1336 | 0.0040 | 2.30 |
| 21 | 4.06 | 0.0369 | 0.1267 | 0.2579 | 0.0072 | 1.19 |
| 22 | 4.07 | 0.0283 | 0.0970 | 0.1973 | 0.0056 | 1.55 |
| 23 | 4.32 | 0.0330 | 0.1092 | 0.2214 | 0.0040 | 1.41 |
| 24 | 4.38 | 0.0330 | 0.1060 | 0.2143 | 0.0063 | 1.42 |
| 25 | 4.45 | 0.0482 | 0.1587 | 0.3216 | 0.0057 | 0.968 |
| 26 | 4.57 | 0.0301 | 0.1007 | 0.2045 | 0.0045 | 1.51 |
| 27 | 4.80 | 0.0162 | 0.0595 | 0.1220 | 0.0031 | 2.54 |
| 28 | 4.92 | 0.0265 | 0.0843 | 0.1701 | 0.0047 | 1.79 |
| 29 | 5.08 | 0.0105 | 0.0345 | 0.0701 | 0.0014 | 4.43 |
| 30 | 5.15 | 0.0220 | 0.0715 | 0.1448 | 0.0024 | 2.15 |
| 31 | 5.26 | 0.0261 | 0.0814 | 0.1639 | 0.0050 | 1.84 |
| 32 | 5.35 | 0.0186 | 0.0587 | 0.1186 | 0.0032 | 2.57 |
| 33 | 5.54 | 0.0274 | 0.0874 | 0.1768 | 0.0021 | 1.78 |
| 34 | 5.75 | 0.0277 | 0.0858 | 0.1728 | 0.0014 | 1.83 |
| 35 | 6.06 | 0.1434 | 0.3910 | 0.7754 | 0.0023 | 0.405 |
| 36 | 6.14 | 0.0621 | 0.1732 | 0.3444 | 0.0027 | 0.905 |
| 37 | 6.20 | 0.0825 | 0.2300 | 0.4576 | 0.0016 | 0.687 |
| 38 | 6.40 | 0.0411 | 0.1154 | 0.2299 | 0.0032 | 1.34 |
| 39 | 6.97 | 0.0408 | 0.1217 | 0.2445 | 0.0222 | 1.11 |
| 40 | 6.98 | 0.0408 | 0.1211 | 0.2438 | 0.0650 | 0.855 |
| 41 | 7.07 | 0.0513 | 0.1495 | 0.2994 | 0.0000 | 1.06 |
| 42 | 7.11 | 0.0499 | 0.1447 | 0.2896 | 0.0736 | 0.729 |
| 43 | 7.16 | 0.0323 | 0.1002 | 0.2022 | 0.0235 | 1.29 |
| 44 | 7.28 | 0.0444 | 0.1302 | 0.2616 | 0.0070 | 1.16 |
| 45 | 7.38 | 0.0350 | 0.1016 | 0.2036 | 0.0068 | 1.47 |
| 46 | 7.45 | 0.0341 | 0.0996 | 0.1997 | 0.0573 | 1.01 |
| 47 | 7.49 | 0.0357 | 0.1056 | 0.2126 | 0.0160 | 1.31 |
| 48 | 7.67 | 0.0411 | 0.1134 | 0.2259 | 0.0481 | 0.986 |
| 49 | 7.77 | 0.0365 | 0.1034 | 0.2069 | 0.0103 | 1.40 |
| 50 | 7.96 | 0.0386 | 0.1037 | 0.2056 | 0.0314 | 1.18 |
| 51 | 8.03 | 0.0386 | 0.1063 | 0.2126 | 0.0586 | 0.965 |
| 52 | 8.07 | 0.0541 | 0.1415 | 0.2795 | 0.0043 | 1.09 |
| 53 | 8.31 | 0.0367 | 0.0987 | 0.1961 | 0.0434 | 1.12 |
| 54 | 8.36 | 0.0381 | 0.1103 | 0.2245 | 0.0722 | 0.872 |
| 55 | 8.47 | 0.0515 | 0.1387 | 0.2771 | 0.0611 | 0.796 |
| 56 | 8.50 | 0.0423 | 0.1365 | 0.2881 | 0.0209 | 1.01 |
| 57 | 8.71 | 0.0254 | 0.0724 | 0.1452 | 0.0141 | 1.84 |
| 58 | 8.82 | 0.0290 | 0.0787 | 0.1566 | 0.0365 | 1.38 |
| 59 | 8.92 | 0.0350 | 0.0883 | 0.1737 | 0.0336 | 1.31 |
| 60 | 9.15 | 0.0418 | 0.1050 | 0.2060 | 0.0868 | 0.830 |
| 61 | 9.28 | 0.0279 | 0.0828 | 0.1706 | 0.0127 | 1.67 |
| 62 | 9.43 | 0.0242 | 0.0663 | 0.1319 | 0.0156 | 1.94 |
| 63 | 9.55 | 0.0481 | 0.1824 | 0.3979 | 0.0060 | 0.845 |
| 64 | 9.58 | 0.0386 | 0.1012 | 0.2020 | 0.0124 | 1.40 |
| 65 | 9.78 | 0.0530 | 0.1344 | 0.2663 | 0.0131 | 1.08 |
| 66 | 9.92 | 0.0472 | 0.1254 | 0.2519 | 0.0132 | 1.15 |
| 67 | 10.18 | 0.0414 | 0.1071 | 0.2134 | 0.0092 | 1.37 |
| 68 | 10.55 | 0.0379 | 0.1019 | 0.2061 | 0.0050 | 1.49 |
| 69 | 10.67 | 0.0322 | 0.0808 | 0.1600 | 0.0166 | 1.64 |
| 70 | 10.76 | 0.0348 | 0.0898 | 0.1796 | 0.0096 | 1.60 |
| 71 | 11.00 | 0.0434 | 0.1008 | 0.1959 | 0.0095 | 1.44 |
| 72 | 11.14 | 0.0441 | 0.1042 | 0.2038 | 0.0136 | 1.35 |
| 73 | 11.32 | 0.0363 | 0.0826 | 0.1600 | 0.0269 | 1.45 |
| 74 | 11.51 | 0.0312 | 0.0752 | 0.1474 | 0.0208 | 1.66 |
| 75 | 17.96 | 0.1667 | 0.2681 | 0.4813 | 0.0964 | 0.437 |
| 76 | 18.04 | 0.1163 | 0.1866 | 0.3347 | 0.0679 | 0.625 |
| 77 | 18.75 | 0.1109 | 0.1730 | 0.3075 | 0.0000 | 0.920 |
| 78 | 19.04 | 0.0713 | 0.1105 | 0.1960 | 0.0366 | 1.08 |

Over the whole mesh at 300 K, with the branches numbered by frequency and the means weighted by heat capacity:

| Branch | Mean THz | Heat capacity (kJ/(m³ K)) | Mean speed (km/s) | Mean width (THz) | Particle conductivity (mW/(m K)) |
| --- | --- | --- | --- | --- | --- |
| 1 | 1.16 | 25.4 | 1.763 | 0.0304 | 220.0 |
| 2 | 1.36 | 25.6 | 1.694 | 0.0291 | 330.0 |
| 3 | 1.54 | 25.6 | 1.537 | 0.0294 | 280.0 |
| 4 | 1.73 | 25.6 | 1.578 | 0.0332 | 217.9 |
| 5 | 1.89 | 25.6 | 1.539 | 0.0344 | 201.0 |
| 6 | 2.10 | 25.6 | 1.259 | 0.0387 | 122.4 |
| 7 | 2.30 | 25.5 | 1.116 | 0.0583 | 67.3 |
| 8 | 2.51 | 25.5 | 1.380 | 0.0728 | 124.8 |
| 9 | 2.69 | 25.4 | 0.959 | 0.0831 | 29.5 |
| 10 | 2.88 | 25.4 | 0.558 | 0.1276 | 5.2 |
| 11 | 2.98 | 25.3 | 0.677 | 0.1245 | 8.3 |
| 12 | 3.10 | 25.3 | 0.540 | 0.1216 | 4.9 |
| 13 | 3.21 | 25.2 | 0.594 | 0.1187 | 6.2 |
| 14 | 3.33 | 25.2 | 0.444 | 0.0972 | 3.5 |
| 15 | 3.42 | 25.2 | 0.473 | 0.0968 | 4.6 |
| 16 | 3.49 | 25.2 | 0.434 | 0.1057 | 3.1 |
| 17 | 3.58 | 25.1 | 0.440 | 0.1070 | 3.8 |
| 18 | 3.70 | 25.1 | 0.634 | 0.1043 | 8.0 |
| 19 | 3.83 | 25.0 | 0.831 | 0.1058 | 11.9 |
| 20 | 3.97 | 25.0 | 0.395 | 0.0927 | 3.5 |
| 21 | 4.05 | 24.9 | 0.485 | 0.0933 | 5.5 |
| 22 | 4.12 | 24.9 | 0.486 | 0.0932 | 5.3 |
| 23 | 4.20 | 24.9 | 0.468 | 0.0935 | 4.8 |
| 24 | 4.27 | 24.8 | 0.569 | 0.0966 | 6.4 |
| 25 | 4.38 | 24.8 | 0.455 | 0.1053 | 3.7 |
| 26 | 4.47 | 24.7 | 0.531 | 0.1038 | 7.0 |
| 27 | 4.60 | 24.7 | 0.639 | 0.1037 | 7.3 |
| 28 | 4.73 | 24.6 | 0.769 | 0.0981 | 11.5 |
| 29 | 4.86 | 24.6 | 0.750 | 0.0939 | 11.6 |
| 30 | 5.04 | 24.5 | 0.950 | 0.0787 | 19.5 |
| 31 | 5.21 | 24.4 | 0.638 | 0.0708 | 9.6 |
| 32 | 5.36 | 24.3 | 0.786 | 0.0756 | 13.7 |
| 33 | 5.51 | 24.2 | 0.762 | 0.0852 | 10.7 |
| 34 | 5.71 | 24.1 | 0.966 | 0.1215 | 12.6 |
| 35 | 5.87 | 24.0 | 0.735 | 0.1755 | 6.3 |
| 36 | 6.00 | 23.9 | 0.562 | 0.1642 | 3.9 |
| 37 | 6.17 | 23.8 | 0.778 | 0.2018 | 5.1 |
| 38 | 6.40 | 23.7 | 0.552 | 0.2455 | 1.9 |
| 39 | 6.83 | 23.4 | 0.492 | 0.2006 | 2.1 |
| 40 | 6.91 | 23.3 | 0.357 | 0.2033 | 1.0 |
| 41 | 7.02 | 23.3 | 0.110 | 0.1840 | 0.1 |
| 42 | 7.11 | 23.2 | 0.149 | 0.1893 | 0.2 |
| 43 | 7.23 | 23.1 | 0.223 | 0.1396 | 0.5 |
| 44 | 7.32 | 23.1 | 0.153 | 0.1760 | 0.2 |
| 45 | 7.44 | 23.0 | 0.231 | 0.1397 | 0.6 |
| 46 | 7.52 | 22.9 | 0.219 | 0.1435 | 0.6 |
| 47 | 7.58 | 22.9 | 0.214 | 0.1504 | 0.5 |
| 48 | 7.68 | 22.8 | 0.165 | 0.1592 | 0.2 |
| 49 | 7.77 | 22.7 | 0.223 | 0.1485 | 0.5 |
| 50 | 7.97 | 22.6 | 0.165 | 0.1510 | 0.3 |
| 51 | 8.03 | 22.5 | 0.181 | 0.1500 | 0.3 |
| 52 | 8.13 | 22.5 | 0.191 | 0.1475 | 0.3 |
| 53 | 8.27 | 22.4 | 0.145 | 0.1461 | 0.2 |
| 54 | 8.36 | 22.3 | 0.106 | 0.1727 | 0.1 |
| 55 | 8.45 | 22.2 | 0.139 | 0.1509 | 0.2 |
| 56 | 8.50 | 22.2 | 0.118 | 0.1589 | 0.1 |
| 57 | 8.74 | 22.0 | 0.102 | 0.1279 | 0.1 |
| 58 | 8.83 | 21.9 | 0.142 | 0.1119 | 0.2 |
| 59 | 8.92 | 21.8 | 0.223 | 0.1086 | 0.6 |
| 60 | 9.09 | 21.7 | 0.173 | 0.1443 | 0.3 |
| 61 | 9.32 | 21.5 | 0.249 | 0.1084 | 0.8 |
| 62 | 9.44 | 21.4 | 0.227 | 0.1339 | 0.5 |
| 63 | 9.60 | 21.3 | 0.305 | 0.1320 | 1.0 |
| 64 | 9.69 | 21.2 | 0.308 | 0.1532 | 0.9 |
| 65 | 9.85 | 21.1 | 0.389 | 0.1635 | 1.3 |
| 66 | 10.00 | 20.9 | 0.375 | 0.1742 | 1.0 |
| 67 | 10.21 | 20.8 | 0.331 | 0.1379 | 1.1 |
| 68 | 10.42 | 20.6 | 0.344 | 0.1206 | 1.3 |
| 69 | 10.63 | 20.4 | 0.294 | 0.1041 | 1.1 |
| 70 | 10.88 | 20.2 | 0.351 | 0.1042 | 1.6 |
| 71 | 10.99 | 20.1 | 0.400 | 0.1109 | 2.1 |
| 72 | 11.14 | 19.9 | 0.421 | 0.1205 | 2.0 |
| 73 | 11.32 | 19.8 | 0.471 | 0.1080 | 2.5 |
| 74 | 11.58 | 19.5 | 0.626 | 0.0955 | 6.1 |
| 75 | 17.95 | 13.5 | 0.112 | 0.3520 | 0.0 |
| 76 | 18.03 | 13.5 | 0.126 | 0.2951 | 0.1 |
| 77 | 19.02 | 12.6 | 0.628 | 0.1213 | 2.9 |
| 78 | 19.29 | 12.3 | 0.723 | 0.1101 | 3.9 |

The heat capacity comes to 1.78 MJ/(m³ K), and the last column to 1.84 W/(m K). The mean mode moves at 0.55 km/s and has a width of 0.12 THz, against a mean spacing between branches of 19.70/78 = 0.25 THz. Weighted by the particle conductivity, the median speed is 2.40 km/s, the median lifetime 7.3 ps and the median mean free path 18 nm.

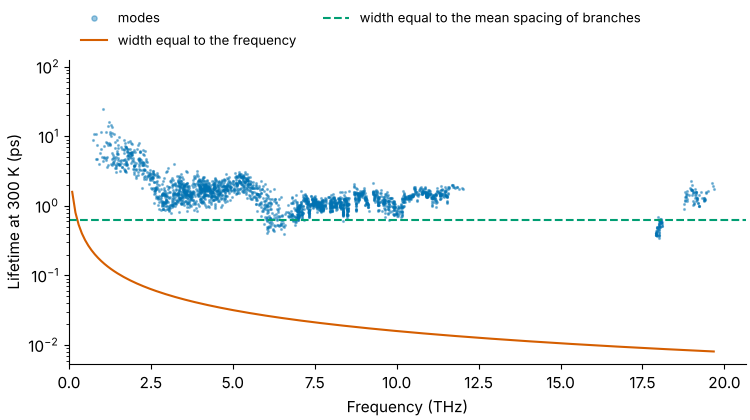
The lifetimes at 300 K of 2,500 modes of S22, picked at random from the mesh's distinct wave vectors. Modes below the dashed line overlap their neighbours, as do some above it where branches crowd. Below the solid line a mode would hardly oscillate, and none of those drawn lies there.

#### The conductivity

Conductivities are in W/(m K). x, y and z are the Cartesian axes in which the conventional cell's unit vectors are a = (1.000, 0.000, 0.000), b = (−0.056, 0.998, −0.001), c = (−0.153, −0.062, 0.986).

| T (K) | xx | yy | zz | yz | xz | xy | Mean as particles | Mean between branches | Mean in total | Width ÷ frequency, capped at 100%, mean by heat capacity |
| --- | --- | --- | --- | --- | --- | --- | --- | --- | --- | --- |
| 50 | 26.169 | 5.648 | 19.038 | 0.102 | 0.142 | 1.289 | 16.920 | 0.032 | 16.952 | 0.3% |
| 100 | 9.888 | 2.050 | 7.421 | 0.014 | 0.020 | 0.420 | 6.327 | 0.126 | 6.453 | 0.7% |
| 150 | 6.235 | 1.295 | 4.712 | 0.001 | −0.018 | 0.241 | 3.882 | 0.199 | 4.081 | 1.0% |
| 200 | 4.677 | 0.975 | 3.555 | −0.005 | −0.033 | 0.169 | 2.821 | 0.248 | 3.069 | 1.3% |
| 300 | 3.256 | 0.682 | 2.508 | −0.011 | −0.045 | 0.106 | 1.842 | 0.307 | 2.149 | 2.0% |
| 400 | 2.580 | 0.545 | 2.017 | −0.014 | −0.050 | 0.078 | 1.374 | 0.340 | 1.714 | 2.6% |
| 500 | 2.180 | 0.466 | 1.730 | −0.016 | −0.052 | 0.062 | 1.097 | 0.361 | 1.458 | 3.2% |
| 600 | 1.914 | 0.415 | 1.540 | −0.017 | −0.053 | 0.052 | 0.914 | 0.376 | 1.289 | 3.9% |
| 750 | 1.646 | 0.367 | 1.350 | −0.018 | −0.052 | 0.042 | 0.731 | 0.390 | 1.121 | 4.8% |
| 900 | 1.467 | 0.337 | 1.222 | −0.019 | −0.051 | 0.035 | 0.609 | 0.399 | 1.009 | 5.8% |

At 300 K the principal values are 0.678, 2.51 and 3.26, and the terms between branches give 14% of the mean. From 300 to 600 K the mean goes as T to the power −0.74, where particles with a classical heat capacity would give −1. The value at 50 K hangs on few modes, and is the least sure.

With the heat capacity C, the mean conductivity gives the diffusivity κ/C, which sets how fast a change of temperature spreads, and the effusivity √(κC), which sets how much heat a surface takes up.

| T (K) | κ (W/(m K)) | C (MJ/(m³ K)) | Diffusivity (mm²/s) | Effusivity (W √s/(m² K)) |
| --- | --- | --- | --- | --- |
| 100 | 6.45 | 0.994 | 6.49 | 2530 |
| 300 | 2.15 | 1.78 | 1.20 | 1960 |
| 600 | 1.29 | 1.95 | 0.662 | 1580 |

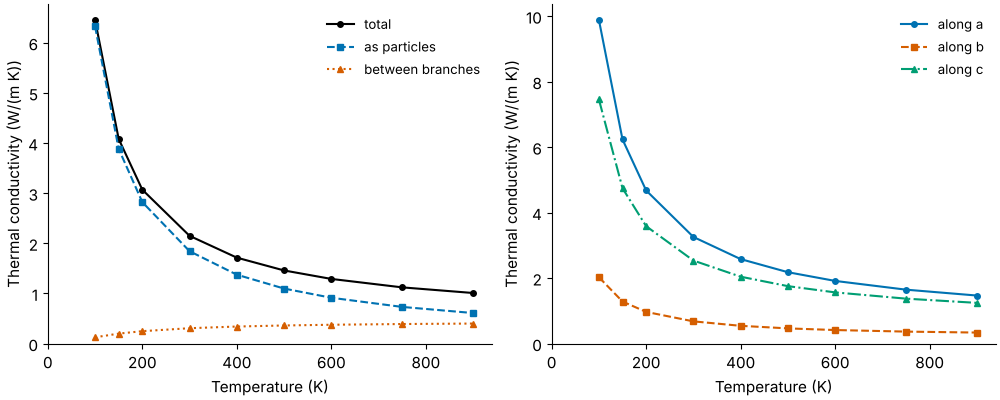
The lattice's thermal conductivity of S22, from the first run (on a mesh, with Lorentzian lines), as the mean over directions with its two parts (left), and in total along the conventional cell's axes (right).

#### Which phonons carry it

| Frequency (THz) | Particle conductivity at 300 K (mW/(m K)) |
| --- | --- |
| 0.00 to 0.98 | 366.0 |
| 0.98 to 1.97 | 882.0 |
| 1.97 to 2.95 | 352.2 |
| 2.95 to 3.94 | 51.5 |
| 3.94 to 4.92 | 66.5 |
| 4.92 to 5.91 | 72.0 |
| 5.91 to 6.89 | 14.6 |
| 6.89 to 7.88 | 4.1 |
| 7.88 to 8.86 | 2.0 |
| 8.86 to 9.84 | 4.8 |
| 9.84 to 10.83 | 5.8 |
| 10.83 to 11.81 | 13.0 |
| 11.81 to 12.80 | 0.8 |
| 12.80 to 13.78 | 0.0 |
| 13.78 to 14.77 | 0.0 |
| 14.77 to 15.75 | 0.0 |
| 15.75 to 16.74 | 0.0 |
| 16.74 to 17.72 | 0.0 |
| 17.72 to 18.70 | 0.1 |
| 18.70 to 19.69 | 6.7 |

| Mean free path up to (nm) | Share of the particle conductivity |
| --- | --- |
| 0.48 | 1.0% |
| 0.96 | 3.3% |
| 1.9 | 8.3% |
| 3.9 | 15.3% |
| 7.7 | 23.9% |
| 15 | 43.4% |
| 31 | 66.3% |
| 62 | 83.2% |
| 124 | 93.9% |

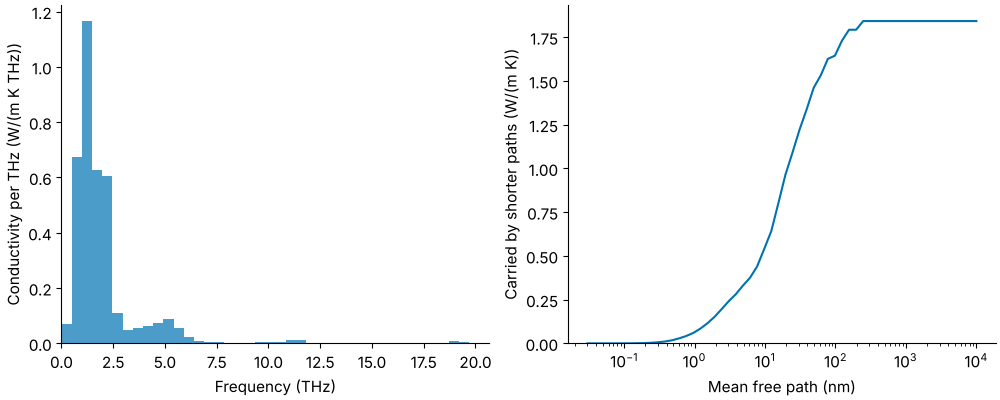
Which phonons of S22 carry the particle part of the conductivity at 300 K, by frequency (left) and accumulated over mean free path (right). Half of it comes from under 1.5 THz, and half from paths shorter than 18 nm.

Walls a distance L apart add a rate of about v/L to each mode. This is the mean conductivity with them, taking the terms between branches as unchanged, beside that of an isotopically pure crystal.

| T (K) | Large crystal | L = 10 nm | L = 30 nm | L = 100 nm | L = 1,000 nm | No isotopes |
| --- | --- | --- | --- | --- | --- | --- |
| 100 | 6.45 | 1.19 | 2.14 | 3.53 | 5.70 | 6.60 |
| 300 | 2.15 | 1.04 | 1.41 | 1.77 | 2.09 | 2.17 |
| 600 | 1.29 | 0.865 | 1.04 | 1.18 | 1.27 | 1.30 |

#### Convergence

At 300 K, as means over directions in W/(m K):

| Run | Wave vectors | Range of the constants (Å) | As particles | Between branches | Total |
| --- | --- | --- | --- | --- | --- |
| Main | 216 | 6.17 | 1.842 | 0.307 | 2.149 |
| Coarser mesh | 84 | 6.17 | 1.483 | 0.306 | 1.789 |
| Coarser mesh and shorter range | 84 | 5.06 | 1.431 | 0.309 | 1.740 |

The runs' differences give an error bar on the mean at 300 K. Where the finer mesh gives more, what a mesh misses is taken to go as its spacing.

| Source | Arithmetic | Change (W/(m K)) |
| --- | --- | --- |
| Mesh, carried on to an endless one | (2.149 − 1.789)/(∛(216/84) − 1) | 0.973 |
| Range of the constants | 1.740 − 1.789 | −0.049 |

The root of the sum of their squares is 0.974 W/(m K).

A finite mesh misses the longest sound waves, and relaxation times treat collisions that keep the crystal momentum as if they resisted the flow. Both tend to make the value too low, and leaving out four-phonon scattering and defects makes it too high.

### The polymorph's values

At 300 K the mean is 2.1 ± 1.0 W/(m K). That bar is the mean's alone, and covers the mesh and the range of the third-order constants, but those constants weren't tested against DFT for S22. It doesn't cover the harmonic supercell's size, four-phonon scattering, the shift of frequencies with temperature or defects, which may matter more.

At 300 K S22 conducts 3.26, 0.679 and 2.54 W/(m K) along its conventional axes a, b and c. Half of its particle part comes from mean free paths under 18 nm, and grains of 30 nm would bring the mean down to 1.41 W/(m K).

In S22 a coarser mesh changes the value at 300 K by −17%, so it isn't converged to better than that. The potential has no spins, so magnetic order, its heat capacity and its coupling to the lattice are left out. For Na in S22 47% of the rms force isn't harmonic at 300 K, so that element's motion is rough from there. No separate long-range electric term is added to the phonons, so the splitting of longitudinal from transverse optical modes is missing at Γ and rough near it. The values are for a perfect crystal, and assume that the phase survives at each temperature.

The mesh misses the longest sound waves, which its part of the bar doesn't cover. In other structures that left the conductivity too low as a rule, most of all when cold.

By direction the mesh's error is larger. At 300 K, the run with sampled wave vectors gives 3.58 ± 0.14, 0.69 ± 0.04 and 3.24 ± 0.13 W/(m K) along a, b and c of S22, against 3.26, 0.679 and 2.54.

## Inelastic neutron scattering of polymorph S22

The phonons here are calculated in the learned interatomic potential that was used for the structure search.

A neutron that creates a phonon loses that phonon's energy, so the scattering at each momentum transfer Q maps the spectrum. For one mode of angular frequency ω and eigenvector e, the strength is |Σ b·exp(−Q·U·Q/2)·(Q·e)/√m|²·(n + 1)·ħ/(2ω). Σ runs over the primitive cell's N atoms, b is the natural element's coherent scattering length in pymatgen's table, U the atom's mean square displacement, m its mass and n the mode's occupation. The dynamical matrix is taken at Q with the atoms' positions in its phases, so e already holds the phase factor through which the atoms interfere. S(Q, E) is the sum of the strengths in an energy bin, averaged over the directions of Q, and divided by N and by the bin's width. Modes under 0.1 THz are left out.

### Polymorph S22

The phonons are the learned potential's, from a supercell of 260 atoms. In each of 40 shells of Q, 0.25 1/Å thick, 100 vectors were drawn at random. The table gives S(Q, E) in thousandths of fm² per meV and atom, averaged over ranges of Q in 1/Å. Empty rows are skipped. Below the optical modes the scattering comes from few of the vectors, and is the least sure. Warming fills the low modes, but its thermal factor also weakens every one-phonon line, so the warm spectrum can lie under the cold one at high energies.

| Energy (meV) | 20 K, Q 0 to 2 | 20 K, Q 2 to 4 | 20 K, Q 4 to 6 | 20 K, Q 6 to 8 | 20 K, Q 8 to 10 | 300 K, Q 2 to 10 |
| --- | --- | --- | --- | --- | --- | --- |
| 0.0 to 2.1 | 0.8 | 57.8 | 50.3 | 94.1 | 450.8 | 717.0 |
| 2.1 to 4.2 | 1.4 | 38.7 | 94.9 | 186.4 | 362.2 | 582.3 |
| 4.2 to 6.4 | 3.6 | 59.7 | 162.6 | 282.0 | 445.5 | 591.3 |
| 6.4 to 8.5 | 6.1 | 97.3 | 194.3 | 354.7 | 571.1 | 601.1 |
| 8.5 to 10.6 | 4.2 | 47.7 | 132.3 | 231.1 | 345.5 | 303.8 |
| 10.6 to 12.7 | 5.7 | 56.8 | 135.9 | 247.3 | 380.7 | 260.1 |
| 12.7 to 14.8 | 8.9 | 82.0 | 210.2 | 368.5 | 527.9 | 337.1 |
| 14.8 to 16.9 | 8.4 | 67.6 | 170.6 | 299.1 | 445.6 | 259.4 |
| 16.9 to 19.1 | 11.0 | 75.1 | 186.8 | 338.1 | 494.5 | 265.3 |
| 19.1 to 21.2 | 5.8 | 36.8 | 93.7 | 155.9 | 243.8 | 122.8 |
| 21.2 to 23.3 | 5.1 | 35.2 | 85.9 | 150.4 | 228.3 | 107.6 |
| 23.3 to 25.4 | 2.8 | 23.3 | 59.0 | 98.8 | 156.7 | 70.5 |
| 25.4 to 27.5 | 1.6 | 11.6 | 31.8 | 60.4 | 79.7 | 37.4 |
| 27.5 to 29.6 | 4.1 | 36.5 | 93.9 | 172.0 | 252.5 | 111.2 |
| 29.6 to 31.8 | 5.7 | 48.3 | 119.5 | 221.1 | 311.5 | 135.8 |
| 31.8 to 33.9 | 5.8 | 39.2 | 92.7 | 180.4 | 254.7 | 105.2 |
| 33.9 to 36.0 | 6.5 | 29.1 | 77.9 | 142.8 | 195.9 | 81.2 |
| 36.0 to 38.1 | 5.1 | 23.2 | 63.7 | 110.9 | 161.1 | 63.3 |
| 38.1 to 40.2 | 3.2 | 13.4 | 40.3 | 74.9 | 109.2 | 40.8 |
| 40.2 to 42.4 | 2.3 | 9.9 | 28.5 | 49.2 | 75.2 | 27.6 |
| 42.4 to 44.5 | 1.6 | 6.5 | 20.6 | 36.8 | 51.6 | 19.2 |
| 44.5 to 46.6 | 1.9 | 7.4 | 23.3 | 41.2 | 63.8 | 21.8 |
| 46.6 to 48.7 | 0.8 | 3.5 | 12.9 | 21.7 | 35.5 | 11.4 |
| 48.7 to 50.8 | 0.1 | 0.3 | 1.2 | 2.3 | 2.0 | 0.9 |
| 72.0 to 74.1 | 0.1 | 0.7 | 1.3 | 2.9 | 4.4 | 1.4 |
| 74.1 to 76.2 | 0.8 | 4.6 | 12.2 | 20.1 | 33.1 | 10.7 |
| 76.2 to 78.4 | 0.2 | 1.2 | 3.1 | 4.5 | 6.9 | 2.6 |
| 78.4 to 80.5 | 0.6 | 3.6 | 9.5 | 16.0 | 22.3 | 8.4 |
| 80.5 to 82.6 | 0.1 | 0.6 | 1.4 | 3.2 | 5.0 | 1.6 |

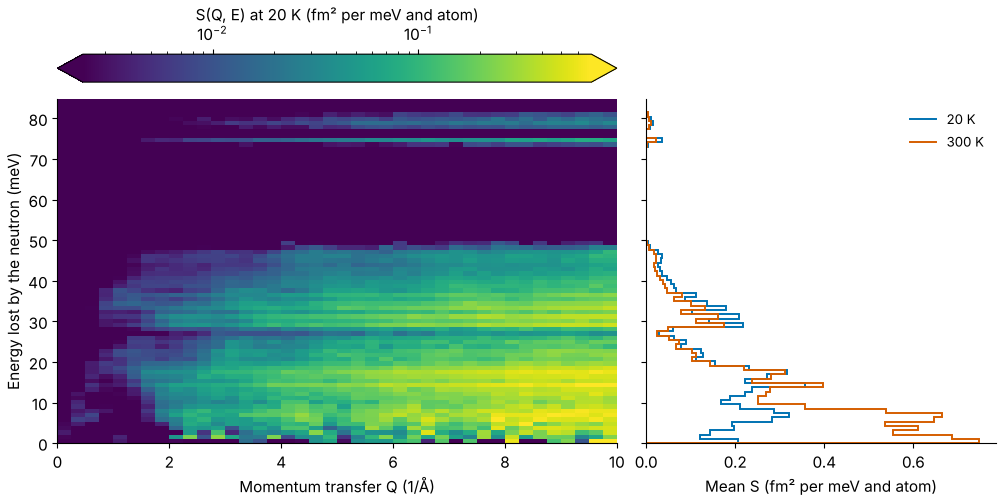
The coherent one-phonon scattering by a powder of S22 at 20 K (left, on a logarithmic scale), and its mean over Q from 2 to 10 1/Å at two temperatures (right). The speckle comes from sampling 100 vectors in each shell of Q.

These are the peaks of the mean spectrum at 20 K. A peak is a bin, 1.06 meV wide, that stands over three combined standard errors above the dip between it and any higher one. The search starts after the first bin that lies wholly above 0.1 THz, and at most the ten highest are listed.

| Energy (meV) | THz | S (fm² per meV and atom) | Standard error of S over ten batches of directions |
| --- | --- | --- | --- |
| 6.9 | 1.66 | 0.3210 | ±0.0127 |
| 14.3 | 3.46 | 0.3570 | ±0.0042 |
| 17.5 | 4.22 | 0.3167 | ±0.0066 |
| 21.7 | 5.25 | 0.1274 | ±0.0029 |
| 24.9 | 6.02 | 0.0902 | ±0.0022 |
| 29.1 | 7.04 | 0.2178 | ±0.0043 |
| 31.2 | 7.55 | 0.2088 | ±0.0038 |
| 33.4 | 8.06 | 0.1799 | ±0.0023 |
| 36.5 | 8.83 | 0.1126 | ±0.0015 |
| 74.6 | 18.05 | 0.0350 | ±0.0009 |

### Limits

As a test, six supercells were drawn from the harmonic phonons' own distribution of displacements, with zero-point motion. This is the rms force that the harmonic constants miss in them, as a share of the whole, at the first of 100, 300 and 600 K where it passes 40%. A large share need not shift an element's mean frequency much.

| T (K) | All atoms of S22 | O | Na | Cl | Cr |
| --- | --- | --- | --- | --- | --- |
| 300 | 23% | 22% | 47% | 22% | 22% |

The bars cover the sampling alone. Incoherent scattering, absorption, scattering by several phonons and the modes' widths are left out, as is which Q and E an instrument can reach. For Na in S22 47% of the rms force isn't harmonic at 300 K, so that element's motion is rough from there. No separate long-range electric term is added to the phonons, so the splitting of longitudinal from transverse optical modes is missing at Γ and rough near it. The potential has no spins, and magnetic scattering is left out.

## Powder patterns and thermal motion of polymorph S22

DFT here is VASP in r²SCAN+rVV10.

The phonons here are calculated in the learned interatomic potential that was used for the structure search.

A powder pattern is how a laboratory would recognise the phase. The lines' places follow from the cell by Bragg's law, λ = 2d sin θ, and their strengths from the structure factor F = Σ f·exp(−2π² g·U·g)·exp(2πi g·r), summed over the atoms. Here g is the reciprocal vector of length 1/d, r an atom's place, U its tensor of mean square displacements, and f its scattering strength. For X-rays f starts at the atomic number and falls with sin θ/λ, and for neutrons it's a fixed length, which doesn't grow with the atomic number. Both come from standard tables for neutral, natural atoms. The wavelength is set to λ = 1.5406 Å (copper Kα₁) throughout.

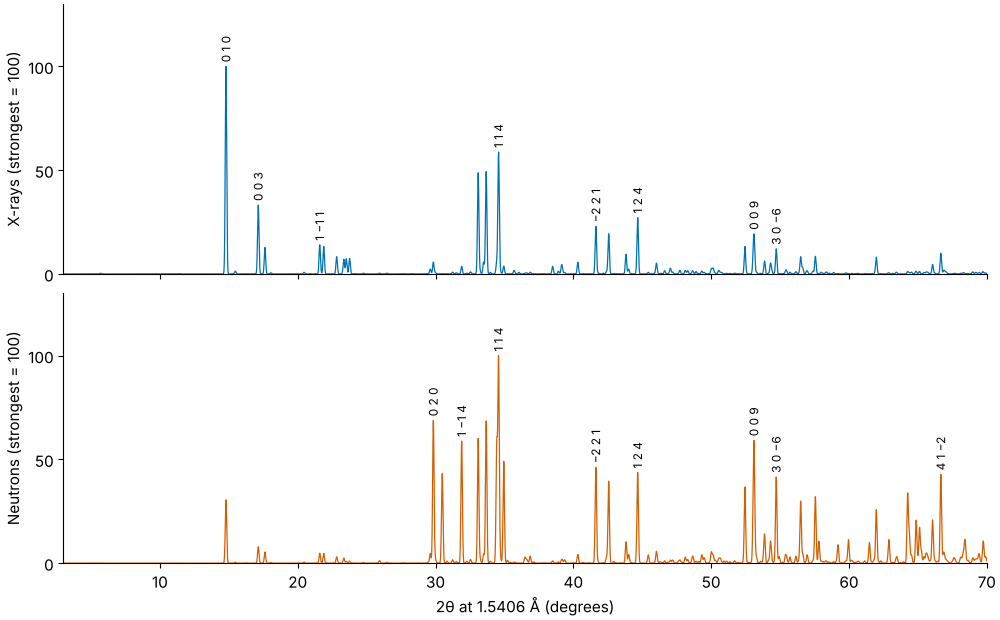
The calculated powder pattern of S22, for X-rays (top) and neutrons (bottom). Lines are given a full width of 0.12°, and some strong peaks are labelled, in the conventional cell of S22, by the reflection that adds the most at their top.

### Polymorph S22

DFT's static cell, in P1, has a = 5.857, b = 5.934 and c = 15.648 Å, with α = 93.2°, β = 98.7° and γ = 93.7°. The thermal strain comes from the learned potential's phonons in twelve strained cells. To first order it is the elastic compliance times Σ E·γ/V, where E is a mode's energy with its zero-point part, γ its Grüneisen tensor and V the volume. At 300 K that gives 0.39%, 1.34% and 0.45% along a, b and c. The cell then has a = 5.880, b = 6.014 and c = 15.719 Å, with α = 93.5°, β = 98.6° and γ = 94.0°, which is 2.1% larger in volume. The fractional coordinates are left as DFT's.

#### Thermal motion

An atom of mass m has U = Σ E·e·e*/(m·ω²), averaged over the mesh's wave vectors and summed over the branches, where E is a mode's energy with its zero-point part and e the atom's part of its eigenvector. These come from the learned potential's harmonic phonons, on a mesh of 12×12×4. A finite mesh misses a little of the longest waves' motion. At 300 K the distinct sites have the following, in Å², with B = 8π²U for the mean.

| Element and Wyckoff letter | x | y | z | Least U | Middle | Greatest | Mean U | B |
| --- | --- | --- | --- | --- | --- | --- | --- | --- |
| O a | 0.5755 | 0.9870 | 0.8725 | 0.0093 | 0.0121 | 0.0200 | 0.0138 | 1.09 |
| O a | 0.8952 | 0.9995 | 0.5413 | 0.0096 | 0.0119 | 0.0204 | 0.0140 | 1.10 |
| Na a | 0.0672 | 0.7344 | 0.6135 | 0.0164 | 0.0320 | 0.0460 | 0.0315 | 2.49 |
| Na a | 0.7545 | 0.7304 | 0.9489 | 0.0170 | 0.0320 | 0.0425 | 0.0305 | 2.41 |
| Cl a | 0.5345 | 0.3561 | 0.0175 | 0.0105 | 0.0126 | 0.0248 | 0.0160 | 1.26 |
| Cl a | 0.3650 | 0.9182 | 0.4641 | 0.0113 | 0.0137 | 0.0246 | 0.0165 | 1.30 |
| Cl a | 0.7589 | 0.4098 | 0.4680 | 0.0119 | 0.0123 | 0.0266 | 0.0169 | 1.34 |
| Cl a | 0.3058 | 0.3713 | 0.5726 | 0.0105 | 0.0132 | 0.0251 | 0.0163 | 1.29 |
| Cl a | 0.1839 | 0.3697 | 0.3496 | 0.0113 | 0.0127 | 0.0254 | 0.0165 | 1.30 |
| Cl a | 0.8426 | 0.9218 | 0.3441 | 0.0111 | 0.0129 | 0.0257 | 0.0166 | 1.31 |
| Cl a | 0.8579 | 0.3692 | 0.6849 | 0.0103 | 0.0128 | 0.0248 | 0.0160 | 1.26 |
| Cl a | 0.5363 | 0.9128 | 0.6735 | 0.0112 | 0.0129 | 0.0251 | 0.0164 | 1.29 |
| Cl a | 0.0462 | 0.9074 | 0.7949 | 0.0112 | 0.0133 | 0.0247 | 0.0164 | 1.29 |
| Cl a | 0.4374 | 0.3998 | 0.8024 | 0.0115 | 0.0123 | 0.0267 | 0.0168 | 1.33 |
| Cl a | 0.6540 | 0.3628 | 0.2329 | 0.0115 | 0.0131 | 0.0232 | 0.0159 | 1.26 |
| Cl a | 0.2769 | 0.9088 | 0.2259 | 0.0115 | 0.0131 | 0.0235 | 0.0160 | 1.27 |
| Cl a | 0.9842 | 0.3549 | 0.9065 | 0.0104 | 0.0126 | 0.0248 | 0.0159 | 1.26 |
| Cl a | 0.2286 | 0.8913 | 0.0051 | 0.0115 | 0.0130 | 0.0239 | 0.0161 | 1.27 |
| Cl a | 0.7348 | 0.9005 | 0.1270 | 0.0115 | 0.0134 | 0.0244 | 0.0164 | 1.30 |
| Cl a | 0.1130 | 0.3522 | 0.1336 | 0.0110 | 0.0129 | 0.0240 | 0.0160 | 1.26 |
| Cr a | 0.9714 | 0.1383 | 0.2401 | 0.0087 | 0.0092 | 0.0187 | 0.0122 | 0.96 |
| Cr a | 0.6427 | 0.1498 | 0.5637 | 0.0082 | 0.0094 | 0.0171 | 0.0116 | 0.91 |
| Cr a | 0.0491 | 0.1518 | 0.4643 | 0.0084 | 0.0092 | 0.0180 | 0.0119 | 0.94 |
| Cr a | 0.7268 | 0.1433 | 0.7953 | 0.0081 | 0.0093 | 0.0168 | 0.0114 | 0.90 |
| Cr a | 0.4217 | 0.1298 | 0.1254 | 0.0088 | 0.0093 | 0.0176 | 0.0119 | 0.94 |
| Cr a | 0.3238 | 0.1360 | 0.8960 | 0.0081 | 0.0095 | 0.0168 | 0.0114 | 0.90 |

| T (K) | Mean U of O | Mean U of Na | Mean U of Cl | Mean U of Cr |
| --- | --- | --- | --- | --- |
| 0 | 0.0036 | 0.0063 | 0.0032 | 0.0020 |
| 100 | 0.0061 | 0.0118 | 0.0063 | 0.0045 |
| 200 | 0.0098 | 0.0211 | 0.0112 | 0.0080 |
| 300 | 0.0139 | 0.0310 | 0.0163 | 0.0117 |
| 400 | 0.0181 | 0.0410 | 0.0215 | 0.0155 |
| 600 | 0.0266 | 0.0611 | 0.0320 | 0.0231 |
| 900 | 0.0396 | 0.0914 | 0.0479 | 0.0345 |

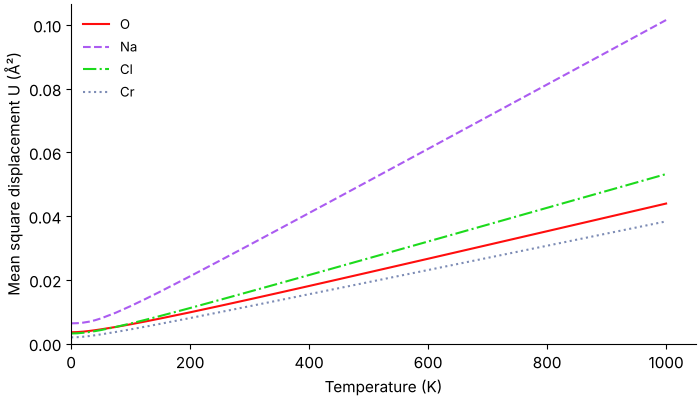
The harmonic mean square displacement along one direction in S22, averaged over directions and over each element's atoms. What remains at 0 K is zero-point motion.

#### The strongest X-ray line, worked through

For 0 1 0, d = 5.9837 Å, so 2θ = 14.79° and sin θ/λ = 0.0836 per Å. Each element's sum is over its atoms in the calculated cell of 26, and holds their phases and thermal factors.

| Element | f (electrons) | Sum, real part | Imaginary part |
| --- | --- | --- | --- |
| O | 7.46 | 1.976 | −0.084 |
| Na | 10.03 | −0.218 | −1.960 |
| Cl | 15.72 | −0.314 | 2.622 |
| Cr | 22.35 | 3.740 | 4.609 |

Adding f times each sum gives |F| = 153.9 electrons. The line's strength is |F|² times the number of equivalent reflections, 2, times the Lorentz and polarisation factor (1 + cos²2θ)/(sin²θ·cos θ) = 117.7. Neutrons have the same form without the factor 1 + cos²2θ.

#### Lines

From 2θ = 3.1° to 70°, 153 distinct reflections reach 1% of the strongest for X-rays or for neutrons. These are the 150 strongest. Reflections that overlap are listed apart.

| h k l | d (Å) | 2θ (°) | Equivalents | X-ray F (electrons) | X-ray strength (strongest = 100) | Neutron F (fm) | Neutron strength (strongest = 100) |
| --- | --- | --- | --- | --- | --- | --- | --- |
| 0 1 0 | 5.9837 | 14.79 | 2 | 153.9 | 100.0 | 40.3 | 31.8 |
| 1 0 1 | 5.1728 | 17.13 | 2 | 72.4 | 16.4 | 16.6 | 4.0 |
| 0 0 3 | 5.1675 | 17.15 | 2 | 74.3 | 17.3 | 17.2 | 4.3 |
| 1 0 −2 | 5.0282 | 17.62 | 2 | 65.7 | 12.8 | 20.0 | 5.6 |
| 1 −1 1 | 4.1113 | 21.60 | 2 | 85.0 | 14.0 | 23.2 | 5.0 |
| 0 1 −3 | 4.0579 | 21.89 | 2 | 83.8 | 13.3 | 23.1 | 4.8 |
| −1 1 2 | 3.8928 | 22.83 | 2 | 69.3 | 8.3 | 19.4 | 3.1 |
| 1 1 −2 | 3.8076 | 23.34 | 2 | 65.3 | 7.0 | 17.8 | 2.5 |
| 0 1 3 | 3.7789 | 23.52 | 2 | 67.1 | 7.3 | 10.7 | 0.9 |
| 1 1 1 | 3.7413 | 23.76 | 2 | 68.4 | 7.4 | 11.4 | 1.0 |
| 1 0 4 | 3.0139 | 29.62 | 2 | 48.5 | 2.3 | 30.9 | 4.9 |
| 0 2 0 | 2.9918 | 29.84 | 2 | 75.6 | 5.6 | 118.9 | 70.9 |
| −1 1 4 | 2.9860 | 29.90 | 2 | 13.4 | 0.2 | 15.9 | 1.3 |
| 0 2 −1 | 2.9777 | 29.98 | 2 | 25.1 | 0.6 | 20.3 | 2.0 |
| 2 0 −1 | 2.9311 | 30.47 | 2 | 11.1 | 0.1 | 74.0 | 26.4 |
| 1 0 −5 | 2.9282 | 30.50 | 2 | 2.3 | 0.0 | 65.4 | 20.6 |
| 0 2 −2 | 2.8611 | 31.24 | 2 | 29.7 | 0.8 | 19.1 | 1.7 |
| 1 −1 4 | 2.8035 | 31.90 | 2 | 65.6 | 3.7 | 117.7 | 61.3 |
| 1 −2 0 | 2.7492 | 32.54 | 2 | 35.2 | 1.0 | 20.9 | 1.9 |
| −2 1 1 | 2.7047 | 33.09 | 2 | 234.5 | 43.2 | 118.6 | 58.1 |
| 1 −2 1 | 2.7036 | 33.11 | 2 | 83.8 | 5.5 | 32.2 | 4.3 |
| 2 −1 0 | 2.6933 | 33.24 | 2 | 37.8 | 1.1 | 21.4 | 1.9 |
| 0 2 −3 | 2.6739 | 33.49 | 2 | 85.8 | 5.6 | 33.1 | 4.4 |
| 1 1 −5 | 2.6593 | 33.68 | 2 | 255.2 | 49.2 | 133.6 | 71.4 |
| 2 −1 1 | 2.6052 | 34.40 | 2 | 34.8 | 0.9 | 22.1 | 1.9 |
| −1 1 5 | 2.6019 | 34.44 | 2 | 78.9 | 4.5 | 121.2 | 56.4 |
| −1 2 2 | 2.5969 | 34.51 | 2 | 0.3 | 0.0 | 21.8 | 1.8 |
| 1 1 4 | 2.5923 | 34.57 | 2 | 285.4 | 58.2 | 162.0 | 100.0 |
| 2 0 2 | 2.5864 | 34.65 | 2 | 37.0 | 1.0 | 26.3 | 2.6 |
| 0 0 6 | 2.5838 | 34.69 | 2 | 35.6 | 0.9 | 24.5 | 2.3 |
| 2 1 −1 | 2.5653 | 34.95 | 2 | 73.4 | 3.8 | 116.9 | 51.0 |
| 1 2 −2 | 2.5461 | 35.22 | 2 | 5.9 | 0.0 | 19.4 | 1.4 |
| 2 −1 2 | 2.4608 | 36.48 | 2 | 21.8 | 0.3 | 28.7 | 2.8 |
| 1 −1 5 | 2.4503 | 36.65 | 2 | 23.4 | 0.3 | 20.2 | 1.4 |
| 0 1 −6 | 2.4366 | 36.86 | 2 | 20.3 | 0.3 | 26.9 | 2.4 |
| −2 1 4 | 2.3366 | 38.50 | 2 | 80.9 | 3.7 | 18.9 | 1.1 |
| 0 1 6 | 2.3124 | 38.92 | 2 | 48.9 | 1.3 | 14.7 | 0.7 |
| 2 1 −4 | 2.2995 | 39.14 | 2 | 80.0 | 3.5 | 20.7 | 1.3 |
| 2 1 2 | 2.2960 | 39.21 | 2 | 55.6 | 1.7 | 18.6 | 1.0 |
| 1 −2 4 | 2.2348 | 40.33 | 2 | 98.9 | 5.0 | 31.3 | 2.8 |
| 2 −2 0 | 2.1695 | 41.59 | 2 | 51.5 | 1.3 | 33.6 | 3.1 |
| −2 2 1 | 2.1675 | 41.63 | 2 | 214.6 | 21.8 | 129.3 | 45.5 |
| 2 −2 1 | 2.1301 | 42.40 | 2 | 43.0 | 0.8 | 31.3 | 2.6 |
| −2 2 2 | 2.1245 | 42.52 | 2 | 31.1 | 0.4 | 21.1 | 1.2 |
| 1 2 −5 | 2.1222 | 42.57 | 2 | 205.4 | 19.0 | 124.0 | 40.2 |
| −1 2 5 | 2.0643 | 43.82 | 2 | 149.3 | 9.4 | 65.6 | 10.7 |
| 2 −2 2 | 2.0557 | 44.01 | 2 | 74.5 | 2.3 | 41.9 | 4.3 |
| 0 2 −6 | 2.0289 | 44.62 | 2 | 77.3 | 2.4 | 45.0 | 4.9 |
| 2 2 −1 | 2.0270 | 44.67 | 2 | 165.4 | 11.1 | 80.0 | 15.4 |
| 1 2 4 | 2.0270 | 44.67 | 2 | 188.5 | 14.4 | 105.2 | 26.6 |
| 0 3 0 | 1.9946 | 45.44 | 2 | 43.6 | 0.7 | 40.9 | 3.9 |
| 2 0 5 | 1.9708 | 46.02 | 2 | 83.4 | 2.6 | 35.8 | 2.9 |
| 1 0 7 | 1.9699 | 46.04 | 2 | 85.0 | 2.7 | 37.3 | 3.2 |
| −2 2 4 | 1.9464 | 46.63 | 2 | 63.4 | 1.5 | 22.5 | 1.1 |
| 3 0 0 | 1.9317 | 47.00 | 2 | 56.9 | 1.2 | 4.2 | 0.0 |
| 2 −1 5 | 1.9300 | 47.05 | 2 | 40.8 | 0.6 | 25.0 | 1.4 |
| 1 0 −8 | 1.9295 | 47.06 | 2 | 61.7 | 1.4 | 8.1 | 0.1 |
| 1 −1 7 | 1.9238 | 47.21 | 2 | 42.5 | 0.6 | 25.8 | 1.5 |
| 2 2 −4 | 1.9038 | 47.73 | 2 | 70.1 | 1.7 | 26.6 | 1.5 |
| 0 2 6 | 1.8895 | 48.12 | 2 | 62.8 | 1.3 | 34.0 | 2.5 |
| 3 −1 0 | 1.8826 | 48.30 | 2 | 60.5 | 1.2 | 21.2 | 0.9 |
| 2 2 2 | 1.8706 | 48.63 | 2 | 61.0 | 1.2 | 33.7 | 2.4 |
| −1 3 2 | 1.8685 | 48.69 | 2 | 41.4 | 0.6 | 29.8 | 1.8 |
| 1 1 −8 | 1.8610 | 48.90 | 2 | 59.4 | 1.2 | 21.6 | 1.0 |
| −3 1 3 | 1.8464 | 49.32 | 2 | 58.1 | 1.1 | 39.6 | 3.2 |
| 1 3 −2 | 1.8399 | 49.50 | 2 | 43.8 | 0.6 | 32.6 | 2.1 |
| 1 1 7 | 1.8225 | 50.01 | 2 | 63.4 | 1.3 | 32.8 | 2.1 |
| 2 1 −7 | 1.8222 | 50.02 | 2 | 52.2 | 0.9 | 36.6 | 2.7 |
| 2 1 5 | 1.8187 | 50.12 | 2 | 63.2 | 1.2 | 32.7 | 2.1 |
| 0 3 3 | 1.8174 | 50.16 | 2 | 72.8 | 1.7 | 33.0 | 2.2 |
| 1 3 1 | 1.8043 | 50.54 | 2 | 73.0 | 1.6 | 33.9 | 2.2 |
| −1 3 3 | 1.8005 | 50.66 | 2 | 40.4 | 0.5 | 31.6 | 1.9 |
| −3 1 4 | 1.7854 | 51.12 | 2 | 32.5 | 0.3 | 23.4 | 1.0 |
| 3 0 −5 | 1.7664 | 51.71 | 2 | 36.1 | 0.4 | 24.4 | 1.1 |
| 1 −3 4 | 1.7432 | 52.45 | 2 | 215.2 | 13.0 | 143.1 | 37.6 |
| 3 0 3 | 1.7243 | 53.07 | 2 | 198.7 | 10.8 | 137.4 | 33.9 |
| 0 0 9 | 1.7225 | 53.13 | 2 | 207.3 | 11.7 | 145.4 | 38.0 |
| −1 3 4 | 1.7180 | 53.28 | 2 | 49.4 | 0.7 | 37.1 | 2.5 |
| −2 3 1 | 1.7028 | 53.79 | 2 | 32.9 | 0.3 | 32.4 | 1.8 |
| 3 −1 3 | 1.7004 | 53.87 | 2 | 152.3 | 6.1 | 89.7 | 14.1 |
| 0 1 −9 | 1.6878 | 54.31 | 2 | 139.6 | 5.1 | 79.3 | 10.9 |
| 3 −2 0 | 1.6851 | 54.40 | 2 | 70.4 | 1.3 | 26.7 | 1.2 |
| 3 0 −6 | 1.6761 | 54.72 | 2 | 216.9 | 12.0 | 158.2 | 42.9 |
| 1 3 −5 | 1.6701 | 54.93 | 2 | 24.2 | 0.1 | 44.1 | 3.3 |
| 2 −3 2 | 1.6575 | 55.39 | 2 | 60.4 | 0.9 | 43.9 | 3.2 |
| 1 2 −8 | 1.6559 | 55.45 | 2 | 70.5 | 1.2 | 27.8 | 1.3 |
| 1 −3 5 | 1.6545 | 55.50 | 2 | 36.9 | 0.3 | 32.0 | 1.7 |
| −3 2 3 | 1.6485 | 55.72 | 2 | 58.1 | 0.8 | 42.9 | 3.1 |
| 0 3 −6 | 1.6368 | 56.15 | 2 | 62.1 | 0.9 | 44.3 | 3.2 |
| 3 0 4 | 1.6313 | 56.35 | 2 | 35.0 | 0.3 | 27.5 | 1.2 |
| −1 3 5 | 1.6277 | 56.49 | 2 | 185.9 | 8.2 | 138.0 | 31.0 |
| 0 1 9 | 1.6245 | 56.61 | 2 | 71.5 | 1.2 | 11.5 | 0.2 |
| −3 1 6 | 1.6234 | 56.65 | 2 | 94.5 | 2.1 | 49.8 | 4.0 |
| 2 2 −7 | 1.6152 | 56.97 | 2 | 59.2 | 0.8 | 44.7 | 3.2 |
| 3 1 −6 | 1.6046 | 57.38 | 2 | 74.9 | 1.3 | 27.6 | 1.2 |
| −3 2 4 | 1.6014 | 57.50 | 2 | 27.5 | 0.2 | 33.6 | 1.8 |
| 2 3 −1 | 1.5999 | 57.56 | 2 | 191.2 | 8.3 | 142.6 | 32.2 |
| 1 3 4 | 1.5935 | 57.82 | 2 | 25.5 | 0.1 | 82.1 | 10.6 |
| 3 −2 3 | 1.5594 | 59.20 | 2 | 22.5 | 0.1 | 77.4 | 9.1 |
| −3 2 5 | 1.5427 | 59.91 | 2 | 14.8 | 0.0 | 27.3 | 1.1 |
| 0 2 −9 | 1.5414 | 59.96 | 2 | 27.7 | 0.2 | 86.2 | 11.0 |
| 2 0 8 | 1.5069 | 61.48 | 2 | 26.5 | 0.1 | 84.5 | 10.2 |
| 0 4 −1 | 1.4993 | 61.83 | 2 | 35.3 | 0.2 | 30.0 | 1.3 |
| 2 −1 8 | 1.4962 | 61.97 | 2 | 132.3 | 3.4 | 80.6 | 9.2 |
| 0 4 0 | 1.4959 | 61.99 | 2 | 156.8 | 4.7 | 110.8 | 17.4 |
| −3 2 6 | 1.4765 | 62.90 | 2 | 30.3 | 0.2 | 87.4 | 10.6 |
| 2 0 −10 | 1.4641 | 63.49 | 2 | 25.8 | 0.1 | 37.8 | 2.0 |
| 3 2 −6 | 1.4484 | 64.26 | 2 | 46.0 | 0.4 | 105.0 | 14.8 |
| 0 2 9 | 1.4484 | 64.26 | 2 | 55.8 | 0.6 | 116.8 | 18.3 |
| −4 1 1 | 1.4464 | 64.36 | 2 | 17.7 | 0.1 | 30.8 | 1.3 |
| −4 1 2 | 1.4460 | 64.38 | 2 | 37.2 | 0.2 | 96.2 | 12.4 |
| −1 4 2 | 1.4427 | 64.54 | 2 | 59.3 | 0.6 | 43.3 | 2.5 |
| 3 −1 6 | 1.4367 | 64.84 | 2 | 70.1 | 0.9 | 55.5 | 4.1 |
| 3 2 3 | 1.4360 | 64.88 | 2 | 52.8 | 0.5 | 115.8 | 17.7 |
| 4 −1 0 | 1.4344 | 64.96 | 2 | 28.8 | 0.1 | 36.1 | 1.7 |
| 1 −1 10 | 1.4314 | 65.11 | 2 | 71.6 | 0.9 | 56.7 | 4.2 |
| 2 1 −10 | 1.4313 | 65.12 | 2 | 35.8 | 0.2 | 98.6 | 12.8 |
| 2 1 8 | 1.4288 | 65.25 | 2 | 15.4 | 0.0 | 67.2 | 5.9 |
| 1 4 −2 | 1.4251 | 65.44 | 2 | 60.6 | 0.6 | 43.4 | 2.5 |
| 4 0 1 | 1.4223 | 65.58 | 2 | 65.5 | 0.7 | 54.8 | 3.9 |
| 1 0 −11 | 1.4206 | 65.67 | 2 | 60.7 | 0.6 | 50.1 | 3.3 |
| −3 3 3 | 1.4163 | 65.90 | 2 | 16.6 | 0.0 | 29.1 | 1.1 |
| −2 1 10 | 1.4131 | 66.06 | 2 | 164.5 | 4.5 | 129.3 | 21.6 |
| 4 −1 1 | 1.4109 | 66.18 | 2 | 30.8 | 0.2 | 32.0 | 1.3 |
| 4 1 −2 | 1.4019 | 66.66 | 2 | 169.0 | 4.7 | 136.7 | 23.8 |
| 2 −2 8 | 1.4018 | 66.67 | 2 | 174.7 | 5.0 | 127.1 | 20.6 |
| 1 1 −11 | 1.3990 | 66.82 | 2 | 39.1 | 0.3 | 41.2 | 2.2 |
| 4 0 −5 | 1.3979 | 66.88 | 2 | 70.2 | 0.8 | 41.0 | 2.1 |
| 3 0 −9 | 1.3971 | 66.92 | 2 | 74.7 | 0.9 | 41.8 | 2.2 |
| 1 −4 4 | 1.3951 | 67.03 | 2 | 77.4 | 1.0 | 34.1 | 1.5 |
| 2 3 −7 | 1.3850 | 67.58 | 2 | 23.4 | 0.1 | 35.7 | 1.6 |
| −3 3 4 | 1.3841 | 67.63 | 2 | 27.5 | 0.1 | 30.0 | 1.1 |
| 1 1 10 | 1.3759 | 68.09 | 2 | 25.1 | 0.1 | 43.0 | 2.3 |
| 2 −4 0 | 1.3746 | 68.17 | 2 | 16.6 | 0.0 | 32.2 | 1.3 |
| 3 1 6 | 1.3728 | 68.26 | 2 | 26.3 | 0.1 | 45.9 | 2.6 |
| −2 3 7 | 1.3720 | 68.31 | 2 | 57.5 | 0.5 | 48.2 | 2.9 |
| 3 −3 3 | 1.3704 | 68.40 | 2 | 6.1 | 0.0 | 51.6 | 3.3 |
| −2 4 1 | 1.3701 | 68.42 | 2 | 33.4 | 0.2 | 82.0 | 8.3 |
| 2 −4 1 | 1.3683 | 68.52 | 2 | 21.3 | 0.1 | 33.2 | 1.4 |
| −1 1 11 | 1.3661 | 68.65 | 2 | 33.6 | 0.2 | 32.1 | 1.3 |
| −3 1 9 | 1.3603 | 68.98 | 2 | 76.4 | 0.9 | 44.1 | 2.4 |
| 4 1 1 | 1.3581 | 69.11 | 2 | 32.4 | 0.2 | 30.0 | 1.1 |
| −1 3 8 | 1.3566 | 69.20 | 2 | 62.0 | 0.6 | 33.5 | 1.4 |
| 3 −2 6 | 1.3544 | 69.33 | 2 | 39.3 | 0.2 | 30.5 | 1.1 |
| 0 3 −9 | 1.3526 | 69.43 | 2 | 8.1 | 0.0 | 48.7 | 2.9 |
| −4 2 2 | 1.3524 | 69.44 | 2 | 51.7 | 0.4 | 31.5 | 1.2 |
| 4 1 −5 | 1.3480 | 69.70 | 2 | 78.6 | 0.9 | 43.2 | 2.2 |
| 1 4 −5 | 1.3473 | 69.74 | 2 | 32.2 | 0.2 | 83.3 | 8.3 |
| 1 −2 10 | 1.3462 | 69.81 | 2 | 37.4 | 0.2 | 29.6 | 1.0 |
| 3 3 −3 | 1.3444 | 69.92 | 2 | 55.8 | 0.5 | 47.8 | 2.7 |

### Limits

As a test, six supercells were drawn from the harmonic phonons' own distribution of displacements, with zero-point motion. This is the rms force that the harmonic constants miss in them, as a share of the whole, at the first of 100, 300 and 600 K where it passes 40%. A large share need not shift an element's mean frequency much.

| T (K) | All atoms of S22 | O | Na | Cl | Cr |
| --- | --- | --- | --- | --- | --- |
| 300 | 23% | 22% | 47% | 22% | 22% |

Texture, absorption, anomalous scattering and diffuse scattering are left out. The neutron pattern is the nuclei's alone, with no magnetic lines. For Na in S22 47% of the rms force isn't harmonic at 300 K, so that element's motion is rough from there. No separate long-range electric term is added to the phonons, so the splitting of longitudinal from transverse optical modes is missing at Γ and rough near it.

## Local structure and the atoms' vibrations of polymorph S22

The phonons here are calculated in the learned interatomic potential that was used for the structure search.

Total scattering and X-ray absorption fine structure see distances between atoms, blurred by vibration. Neighbours tend to move together, so the blur is less than their separate motions would give. For two atoms joined by the unit vector d, the mean square relative displacement is σ² = d·U₁·d + d·U₂·d − 2⟨(d·u₁)(d·u₂)⟩, where U is an atom's own mean square displacement and the last term is summed over all the phonons with their phases.

### Polymorph S22

The phonons are the learned potential's, from a supercell of 260 atoms and a mesh of 12×12×4 wave vectors. Distances are those of its static structure, with no thermal expansion.

#### Near contacts

Each row is a set of contacts that symmetry makes equal, in the first shell of its two elements. Two elements are listed if their shortest distance is within 1.25 times the larger of their nearest-neighbour distances. A shell ends at the widest gap in their distances that begins within 1.35 times the shortest. σ² is in Å². The last column is the share of the two atoms' separate motion at 300 K that their moving together removes.

| Pair | Length (Å) | In the primitive cell | σ² at 20 K | σ² at 100 K | σ² at 200 K | σ² at 300 K | σ² at 450 K | σ² at 600 K | Correlation |
| --- | --- | --- | --- | --- | --- | --- | --- | --- | --- |
| Na–O | 2.207 | 1 | 0.0048 | 0.0051 | 0.0063 | 0.0080 | 0.0110 | 0.0141 | 74% |
| Na–O | 2.217 | 1 | 0.0049 | 0.0052 | 0.0066 | 0.0084 | 0.0116 | 0.0149 | 73% |
| Cl–O | 2.830 | 1 | 0.0038 | 0.0040 | 0.0048 | 0.0059 | 0.0080 | 0.0102 | 80% |
| Cl–O | 2.830 | 1 | 0.0038 | 0.0040 | 0.0048 | 0.0059 | 0.0080 | 0.0102 | 80% |
| Cl–O | 3.057 | 1 | 0.0053 | 0.0060 | 0.0082 | 0.0110 | 0.0156 | 0.0203 | 55% |
| Cl–O | 3.089 | 1 | 0.0055 | 0.0062 | 0.0086 | 0.0116 | 0.0164 | 0.0214 | 66% |
| Cl–O | 3.094 | 1 | 0.0053 | 0.0060 | 0.0082 | 0.0110 | 0.0155 | 0.0203 | 56% |
| Cl–O | 3.095 | 1 | 0.0055 | 0.0062 | 0.0085 | 0.0114 | 0.0162 | 0.0212 | 66% |
| Cl–O | 3.113 | 1 | 0.0056 | 0.0063 | 0.0088 | 0.0119 | 0.0169 | 0.0221 | 65% |
| Cl–O | 3.116 | 1 | 0.0055 | 0.0063 | 0.0087 | 0.0117 | 0.0166 | 0.0217 | 66% |
| Cl–O | 3.144 | 1 | 0.0054 | 0.0062 | 0.0086 | 0.0115 | 0.0164 | 0.0214 | 54% |
| Cl–O | 3.145 | 1 | 0.0054 | 0.0062 | 0.0085 | 0.0115 | 0.0163 | 0.0213 | 53% |
| Cl–O | 3.168 | 1 | 0.0048 | 0.0058 | 0.0083 | 0.0112 | 0.0160 | 0.0209 | 52% |
| Cl–O | 3.202 | 1 | 0.0049 | 0.0059 | 0.0084 | 0.0114 | 0.0162 | 0.0212 | 52% |
| Cl–O | 3.218 | 1 | 0.0048 | 0.0058 | 0.0084 | 0.0113 | 0.0161 | 0.0210 | 51% |
| Cl–O | 3.220 | 1 | 0.0048 | 0.0058 | 0.0083 | 0.0112 | 0.0159 | 0.0208 | 54% |
| Cr–O | 1.838 | 1 | 0.0022 | 0.0023 | 0.0023 | 0.0026 | 0.0031 | 0.0038 | 88% |
| Cr–O | 1.840 | 1 | 0.0022 | 0.0022 | 0.0023 | 0.0026 | 0.0031 | 0.0037 | 88% |
| Cr–O | 1.851 | 1 | 0.0023 | 0.0023 | 0.0024 | 0.0027 | 0.0033 | 0.0040 | 88% |
| Cr–O | 1.854 | 1 | 0.0023 | 0.0023 | 0.0024 | 0.0027 | 0.0032 | 0.0039 | 87% |
| Na–Cl | 2.747 | 1 | 0.0064 | 0.0082 | 0.0128 | 0.0180 | 0.0263 | 0.0347 | 55% |
| Na–Cl | 2.781 | 1 | 0.0067 | 0.0088 | 0.0140 | 0.0199 | 0.0291 | 0.0384 | 50% |
| Na–Cl | 2.803 | 1 | 0.0070 | 0.0094 | 0.0152 | 0.0216 | 0.0316 | 0.0418 | 45% |
| Na–Cl | 2.843 | 1 | 0.0073 | 0.0101 | 0.0165 | 0.0237 | 0.0347 | 0.0459 | 42% |
| Na–Cl | 2.872 | 1 | 0.0085 | 0.0123 | 0.0207 | 0.0299 | 0.0441 | 0.0584 | 38% |
| Na–Cl | 2.884 | 1 | 0.0087 | 0.0127 | 0.0215 | 0.0311 | 0.0458 | 0.0607 | 36% |
| Na–Cl | 2.922 | 1 | 0.0093 | 0.0144 | 0.0249 | 0.0362 | 0.0536 | 0.0711 | 33% |
| Na–Cl | 2.978 | 1 | 0.0101 | 0.0166 | 0.0293 | 0.0428 | 0.0634 | 0.0842 | 26% |
| Na–Cl | 3.203 | 1 | 0.0126 | 0.0233 | 0.0424 | 0.0624 | 0.0929 | 0.1235 | 10% |
| Na–Cl | 3.263 | 1 | 0.0126 | 0.0232 | 0.0422 | 0.0622 | 0.0925 | 0.1229 | 7% |
| Na–Cl | 3.339 | 1 | 0.0114 | 0.0197 | 0.0354 | 0.0519 | 0.0770 | 0.1023 | 2% |
| Na–Cl | 3.355 | 1 | 0.0111 | 0.0187 | 0.0333 | 0.0488 | 0.0725 | 0.0962 | 6% |
| Na–Cl | 3.490 | 1 | 0.0104 | 0.0170 | 0.0301 | 0.0439 | 0.0651 | 0.0864 | 9% |
| Na–Cl | 3.566 | 1 | 0.0106 | 0.0177 | 0.0313 | 0.0458 | 0.0679 | 0.0901 | 7% |
| Cr–Cl | 2.290 | 1 | 0.0023 | 0.0024 | 0.0028 | 0.0035 | 0.0048 | 0.0062 | 86% |
| Cr–Cl | 2.311 | 1 | 0.0024 | 0.0025 | 0.0030 | 0.0038 | 0.0051 | 0.0066 | 84% |
| Cr–Cl | 2.315 | 1 | 0.0024 | 0.0025 | 0.0030 | 0.0038 | 0.0052 | 0.0067 | 85% |
| Cr–Cl | 2.318 | 1 | 0.0025 | 0.0025 | 0.0031 | 0.0039 | 0.0053 | 0.0069 | 85% |
| Cr–Cl | 2.318 | 1 | 0.0025 | 0.0025 | 0.0031 | 0.0039 | 0.0053 | 0.0069 | 84% |
| Cr–Cl | 2.329 | 1 | 0.0025 | 0.0026 | 0.0032 | 0.0041 | 0.0056 | 0.0072 | 84% |
| Cr–Cl | 2.339 | 1 | 0.0026 | 0.0027 | 0.0033 | 0.0042 | 0.0058 | 0.0075 | 83% |
| Cr–Cl | 2.339 | 1 | 0.0026 | 0.0027 | 0.0033 | 0.0042 | 0.0058 | 0.0075 | 84% |
| Cr–Cl | 2.343 | 1 | 0.0026 | 0.0027 | 0.0033 | 0.0042 | 0.0059 | 0.0076 | 84% |
| Cr–Cl | 2.344 | 1 | 0.0026 | 0.0027 | 0.0033 | 0.0042 | 0.0058 | 0.0075 | 84% |
| Cr–Cl | 2.348 | 1 | 0.0026 | 0.0027 | 0.0034 | 0.0044 | 0.0060 | 0.0078 | 83% |
| Cr–Cl | 2.353 | 1 | 0.0026 | 0.0027 | 0.0034 | 0.0044 | 0.0061 | 0.0079 | 83% |
| Cr–Cl | 2.355 | 1 | 0.0026 | 0.0027 | 0.0034 | 0.0044 | 0.0060 | 0.0078 | 82% |
| Cr–Cl | 2.357 | 1 | 0.0026 | 0.0028 | 0.0034 | 0.0045 | 0.0062 | 0.0080 | 81% |
| Cr–Cl | 2.358 | 1 | 0.0027 | 0.0028 | 0.0035 | 0.0045 | 0.0063 | 0.0082 | 82% |
| Cr–Cl | 2.361 | 1 | 0.0027 | 0.0028 | 0.0035 | 0.0046 | 0.0064 | 0.0082 | 81% |
| Cr–Cl | 2.365 | 1 | 0.0027 | 0.0029 | 0.0036 | 0.0047 | 0.0066 | 0.0085 | 81% |
| Cr–Cl | 2.367 | 1 | 0.0027 | 0.0029 | 0.0036 | 0.0047 | 0.0066 | 0.0086 | 82% |
| Cr–Cl | 2.369 | 1 | 0.0028 | 0.0029 | 0.0038 | 0.0049 | 0.0069 | 0.0089 | 81% |
| Cr–Cl | 2.370 | 1 | 0.0028 | 0.0029 | 0.0037 | 0.0048 | 0.0067 | 0.0087 | 81% |
| Cr–Cl | 2.373 | 1 | 0.0027 | 0.0029 | 0.0036 | 0.0047 | 0.0066 | 0.0086 | 81% |
| Cr–Cl | 2.377 | 1 | 0.0028 | 0.0030 | 0.0038 | 0.0050 | 0.0069 | 0.0090 | 80% |
| Cr–Cl | 2.378 | 1 | 0.0028 | 0.0030 | 0.0039 | 0.0051 | 0.0072 | 0.0093 | 79% |
| Cr–Cl | 2.378 | 1 | 0.0028 | 0.0029 | 0.0037 | 0.0048 | 0.0067 | 0.0087 | 81% |
| Cr–Cl | 2.389 | 1 | 0.0028 | 0.0029 | 0.0038 | 0.0049 | 0.0069 | 0.0089 | 81% |
| Cr–Cl | 2.395 | 1 | 0.0029 | 0.0030 | 0.0039 | 0.0052 | 0.0072 | 0.0094 | 79% |
| Cr–Cl | 2.396 | 1 | 0.0029 | 0.0030 | 0.0039 | 0.0052 | 0.0072 | 0.0094 | 79% |
| Cr–Cl | 2.399 | 1 | 0.0029 | 0.0031 | 0.0040 | 0.0052 | 0.0074 | 0.0096 | 78% |
| Cr–Cl | 2.422 | 1 | 0.0029 | 0.0031 | 0.0041 | 0.0054 | 0.0076 | 0.0099 | 76% |
| Cr–Cl | 2.444 | 1 | 0.0030 | 0.0032 | 0.0043 | 0.0058 | 0.0082 | 0.0107 | 75% |
| Cr–Cl | 2.446 | 1 | 0.0031 | 0.0033 | 0.0045 | 0.0060 | 0.0085 | 0.0110 | 75% |
| Cr–Cl | 2.453 | 1 | 0.0031 | 0.0033 | 0.0045 | 0.0060 | 0.0085 | 0.0111 | 73% |

Where a shell is narrow, a measurement sees its thermal σ² and the static variance of its lengths added together. By kind, and split at any gap of over 0.2 Å, these are:

| Pair | Contacts in the primitive cell | Mean length (Å) | Static variance (Å²) | Thermal σ² at 20 K (Å²) | At 300 K | Range of lengths (Å) | Range of σ² at 300 K |
| --- | --- | --- | --- | --- | --- | --- | --- |
| Na–O | 2 | 2.212 | 0.0000 | 0.0049 | 0.0082 | 2.207 to 2.217 | 0.0080 to 0.0084 |
| Cl–O from 2.83 Å | 2 | 2.830 | 0.0000 | 0.0038 | 0.0059 | 2.830 to 2.830 | 0.0059 to 0.0059 |
| Cl–O from 3.06 Å | 12 | 3.138 | 0.0027 | 0.0052 | 0.0114 | 3.057 to 3.220 | 0.0110 to 0.0119 |
| Cr–O | 4 | 1.846 | 0.0000 | 0.0023 | 0.0026 | 1.838 to 1.854 | 0.0026 to 0.0027 |
| Na–Cl from 2.75 Å | 8 | 2.854 | 0.0051 | 0.0080 | 0.0279 | 2.747 to 2.978 | 0.0180 to 0.0428 |
| Na–Cl from 3.20 Å | 6 | 3.369 | 0.0156 | 0.0115 | 0.0525 | 3.203 to 3.566 | 0.0439 to 0.0624 |
| Cr–Cl | 32 | 2.366 | 0.0015 | 0.0027 | 0.0047 | 2.290 to 2.453 | 0.0035 to 0.0060 |

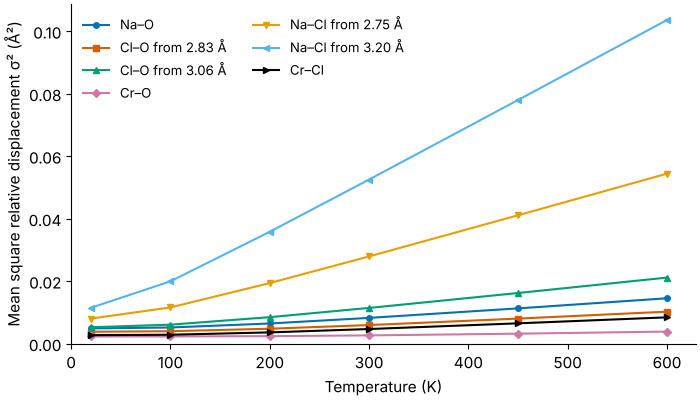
The mean σ² of each kind of near contact in S22. A stiff bond has a small value that rises slowly.

#### Pair distribution

Every pair within 13.5 Å adds a Gaussian of variance σ² at its distance. With ρᵢⱼ(r) the pairs of two elements per Å and per atom, each counted from both of its atoms, ρ the atoms per Å³ and w an element's weight, G(r) = Σ wᵢ·wⱼ·ρᵢⱼ(r)/(⟨w⟩²·r) − 4πr·ρ. Here ρ = 1/20.573. For X-rays w is taken as the atomic number, and for neutrons it is the natural element's scattering length in pymatgen's table. At 300 K, in 1/Å²:

| r (Å) | X-rays | neutrons |
| --- | --- | --- |
| 1.20 | −0.73 | −0.73 |
| 1.30 | −0.79 | −0.79 |
| 1.40 | −0.86 | −0.86 |
| 1.50 | −0.92 | −0.92 |
| 1.60 | −0.98 | −0.98 |
| 1.70 | −1.02 | −1.03 |
| 1.80 | −0.54 | −0.76 |
| 1.90 | −0.71 | −0.89 |
| 2.00 | −1.21 | −1.21 |
| 2.10 | −1.23 | −1.22 |
| 2.20 | −0.55 | −0.90 |
| 2.30 | 4.14 | 1.23 |
| 2.40 | 4.65 | 1.41 |
| 2.50 | 0.03 | −0.77 |
| 2.60 | −1.34 | −1.40 |
| 2.70 | −1.37 | −1.33 |
| 2.80 | −1.27 | −1.11 |
| 2.90 | −1.27 | −1.12 |
| 3.00 | −0.68 | −0.70 |
| 3.10 | −0.03 | 0.84 |
| 3.20 | 0.72 | 2.72 |
| 3.30 | 1.53 | 3.76 |
| 3.40 | 1.97 | 3.65 |
| 3.50 | 1.60 | 2.54 |
| 3.60 | 0.80 | 1.39 |
| 3.70 | −0.31 | 0.43 |
| 3.80 | −0.94 | −0.28 |
| 3.90 | −0.94 | −0.64 |
| 4.00 | −0.66 | −0.80 |
| 4.10 | −0.36 | −0.93 |
| 4.20 | −0.09 | −0.89 |
| 4.30 | −0.24 | −1.00 |
| 4.40 | −0.94 | −1.47 |
| 4.50 | −1.48 | −1.61 |
| 4.60 | −1.18 | −0.82 |
| 4.70 | −0.58 | 0.04 |
| 4.80 | −0.71 | −0.62 |
| 4.90 | −0.63 | −1.01 |
| 5.00 | −0.33 | −0.87 |
| 5.10 | −0.33 | −0.94 |
| 5.20 | −0.27 | −1.06 |
| 5.30 | 0.21 | −0.93 |
| 5.40 | 0.41 | −0.79 |
| 5.50 | 0.05 | −0.70 |
| 5.60 | −0.06 | −0.12 |
| 5.70 | 0.92 | 1.46 |
| 5.80 | 2.40 | 3.29 |
| 5.90 | 2.75 | 3.78 |
| 6.00 | 1.76 | 2.61 |
| 6.10 | 0.32 | 0.88 |
| 6.20 | −0.87 | −0.41 |
| 6.30 | −1.46 | −0.94 |
| 6.40 | −1.47 | −0.88 |
| 6.50 | −0.96 | −0.48 |
| 6.60 | −0.09 | 0.01 |
| 6.70 | 0.69 | 0.39 |
| 6.80 | 1.10 | 0.70 |
| 6.90 | 1.13 | 0.87 |
| 7.00 | 0.88 | 0.68 |
| 7.10 | 0.49 | 0.17 |
| 7.20 | 0.13 | −0.36 |
| 7.30 | −0.17 | −0.71 |
| 7.40 | −0.50 | −0.89 |
| 7.50 | −0.95 | −1.04 |
| 7.60 | −1.46 | −1.27 |
| 7.70 | −1.75 | −1.49 |
| 7.80 | −1.70 | −1.58 |
| 7.90 | −1.21 | −1.37 |
| 8.00 | −0.40 | −0.87 |

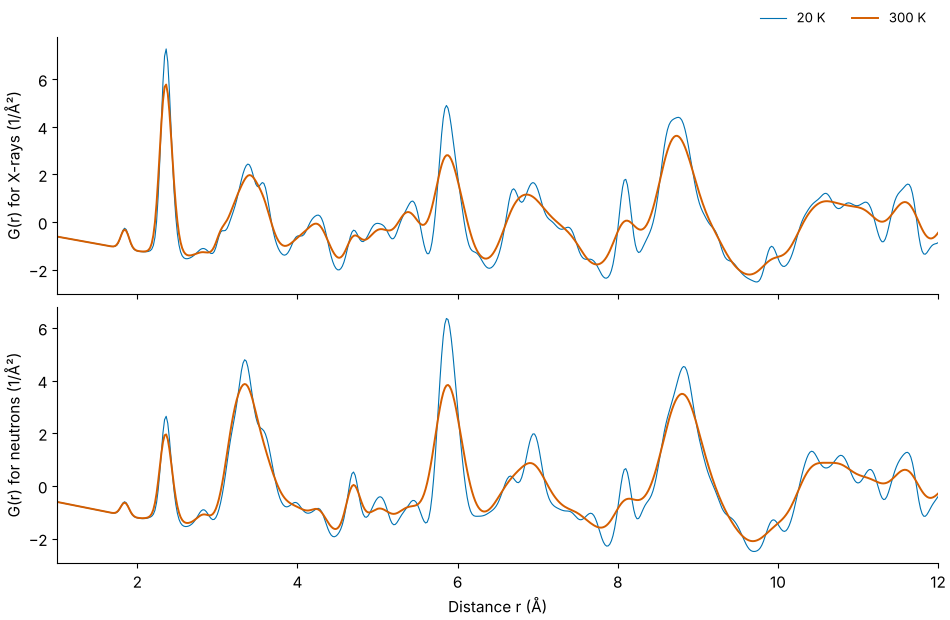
The reduced pair distribution function of S22 at 20 and 300 K, weighted for X-rays and for neutrons. The peaks' widths come from harmonic vibration alone, with no instrument's blur.

#### Kinetic energies and isotopes

An atom's kinetic energy K is half of its share of every mode's energy, and its mean force constant is its mass times its mean square angular frequency. K exceeds the classical 3kT/2 by an amount that, when hot, goes as the force constant over the mass, so among one element's sites the stiffest draws the heavy isotopes most. Modes too soft to count elsewhere are given their classical energy here. For a nominal isotope one unit heavier than the element's mean mass m, whether or not it has one, ln β = (K/kT − 3/2)/(m + 1), to first order in the mass. For the first site below at 300 K that is (54.565/25.852 − 1.5)/(16.00 + 1) = 35.92×10⁻³. Between two phases at equilibrium the difference of their 1000 ln β is the vibrational part of the fractionation, per thousand. In the heaviest elements the nucleus's size matters more.

| Element | Atoms | Nearest neighbour (Å) | K at 20 K (meV) | K at 300 K | K at 600 K | Force constant (N/m) | 1000 ln β at 300 K | At 600 K |
| --- | --- | --- | --- | --- | --- | --- | --- | --- |
| O | 1 | 1.840 | 41.598 | 54.565 | 86.154 | 225 | 35.92 | 9.78 |
| O | 1 | 1.838 | 41.536 | 54.502 | 86.115 | 224 | 35.78 | 9.74 |
| Na | 1 | 2.207 | 13.431 | 40.678 | 78.522 | 35 | 3.06 | 0.78 |
| Na | 1 | 2.217 | 13.214 | 40.583 | 78.473 | 34 | 2.91 | 0.74 |
| Cl | 1 | 2.357 | 19.054 | 42.366 | 79.388 | 104 | 3.81 | 0.97 |
| Cl | 1 | 2.369 | 18.493 | 42.164 | 79.284 | 98 | 3.59 | 0.92 |
| Cl | 1 | 2.339 | 18.976 | 42.409 | 79.413 | 105 | 3.85 | 0.99 |
| Cl | 1 | 2.358 | 18.504 | 42.147 | 79.274 | 97 | 3.58 | 0.91 |
| Cl | 1 | 2.290 | 18.915 | 42.354 | 79.385 | 104 | 3.79 | 0.97 |
| Cl | 1 | 2.311 | 19.302 | 42.505 | 79.463 | 108 | 3.96 | 1.01 |
| Cl | 1 | 2.377 | 18.423 | 42.098 | 79.248 | 96 | 3.52 | 0.90 |
| Cl | 1 | 2.365 | 18.436 | 42.129 | 79.265 | 97 | 3.56 | 0.91 |
| Cl | 1 | 2.378 | 18.195 | 42.035 | 79.216 | 94 | 3.46 | 0.88 |
| Cl | 1 | 2.329 | 19.108 | 42.488 | 79.456 | 108 | 3.94 | 1.01 |
| Cl | 1 | 2.318 | 19.807 | 42.668 | 79.547 | 113 | 4.13 | 1.06 |
| Cl | 1 | 2.318 | 19.794 | 42.672 | 79.549 | 113 | 4.13 | 1.06 |
| Cl | 1 | 2.361 | 18.374 | 42.090 | 79.244 | 96 | 3.51 | 0.90 |
| Cl | 1 | 2.378 | 18.469 | 42.108 | 79.253 | 96 | 3.53 | 0.90 |
| Cl | 1 | 2.344 | 19.060 | 42.338 | 79.373 | 103 | 3.78 | 0.96 |
| Cl | 1 | 2.315 | 19.730 | 42.641 | 79.533 | 112 | 4.10 | 1.05 |
| Cr | 1 | 2.290 | 23.945 | 44.464 | 80.491 | 245 | 4.15 | 1.07 |
| Cr | 1 | 1.838 | 24.278 | 44.832 | 80.721 | 265 | 4.42 | 1.16 |
| Cr | 1 | 1.851 | 24.398 | 44.864 | 80.732 | 266 | 4.44 | 1.16 |
| Cr | 1 | 1.854 | 24.447 | 44.872 | 80.737 | 266 | 4.45 | 1.16 |
| Cr | 1 | 2.315 | 23.916 | 44.431 | 80.473 | 243 | 4.13 | 1.06 |
| Cr | 1 | 1.840 | 24.299 | 44.855 | 80.735 | 267 | 4.44 | 1.16 |

### Limits

As a test, six supercells were drawn from the harmonic phonons' own distribution of displacements, with zero-point motion. This is the rms force that the harmonic constants miss in them, as a share of the whole, at the first of 100, 300 and 600 K where it passes 40%. A large share need not shift an element's mean frequency much.

| T (K) | All atoms of S22 | O | Na | Cl | Cr |
| --- | --- | --- | --- | --- | --- |
| 300 | 23% | 22% | 47% | 22% | 22% |

The motion is harmonic, so the peaks are symmetric. These values have no error bar of their own. The potential has no spins, so magnetic order, its heat capacity and its coupling to the lattice are left out. For Na in S22 47% of the rms force isn't harmonic at 300 K, so that element's motion is rough from there. No separate long-range electric term is added to the phonons, so the splitting of longitudinal from transverse optical modes is missing at Γ and rough near it. A shell ends at the widest gap in its distances that begins within 1.35 times the shortest. For loose contacts a small change of structure can move that end far, so their counts and means can't be compared between polymorphs. The Cl–O contacts stop at 3.220 Å, and the next is at 3.647 Å.
